# Simulated properties of Zr5Se4Xe12N24Cl12, polymorph S11

The nominal charges in Zr5Se4Xe12N24Cl12 are Zr +4, Se +4, Xe +4, N -3 and Cl -1. A structure search gave the polymorphs and their orderings their names. “The learned potential” is the interatomic potential of that search. Our DFT code, like VASP, is a plane-wave DFT code. These logs supplement a report on the compound, whose other calculations supply the inputs that aren't derived here.

S11, an ordered state, as relaxed in r²SCAN+rVV10 with no U, in fractional coordinates:
P1; a 10.489, b 13.201, c 13.866, α 77.4, β 74.3, γ 85.7
Zr 0.684 0.897 0.759
Zr 0.448 0.133 0.723
Zr 0.091 0.258 0.748
Zr 0.840 0.487 0.731
Zr 0.771 0.192 0.735
Se 0.940 0.116 0.846
Se 0.955 0.331 0.618
Se 0.607 0.268 0.619
Se 0.578 0.064 0.858
Xe 0.394 0.222 0.098
Xe 0.658 0.660 0.122
Xe 0.013 0.775 0.114
Xe 0.043 0.104 0.107
Xe 0.685 0.987 0.115
Xe 0.679 0.769 0.388
Xe 0.021 0.551 0.371
Xe 0.714 0.124 0.363
Xe 0.379 0.499 0.870
Xe 0.045 0.882 0.377
Xe 0.089 0.202 0.377
Xe 0.027 0.433 0.113
N 0.280 0.991 0.838
N 0.371 0.353 0.399
N 0.147 0.919 0.669
N 0.362 0.683 0.638
N 0.338 0.518 0.159
N 0.642 0.478 0.389
N 0.125 0.710 0.847
N 0.256 0.408 0.638
N 0.338 0.698 0.402
N 0.342 0.908 0.082
N 0.372 0.999 0.428
N 0.742 0.301 0.083
N 0.682 0.366 0.110
N 0.356 0.632 0.364
N 0.356 0.853 0.150
N 0.387 0.976 0.355
N 0.058 0.644 0.874
N 0.719 0.431 0.348
N 0.324 0.597 0.118
N 0.332 0.464 0.591
N 0.432 0.322 0.335
N 0.122 0.869 0.623
N 0.421 0.750 0.631
N 0.207 0.933 0.884
Cl 0.844 0.049 0.635
Cl 0.689 0.326 0.842
Cl 0.832 0.855 0.862
Cl 0.770 0.801 0.632
Cl 0.744 0.571 0.867
Cl 0.019 0.596 0.638
Cl 0.505 0.794 0.864
Cl 0.006 0.393 0.847
Cl 0.262 0.165 0.627
Cl 0.522 0.986 0.639
Cl 0.696 0.533 0.626
Cl 0.281 0.233 0.840
Zr has 2 to 5 N/Cl at 2.34–2.73 Å (uncounted ones from 2.65); N–N contacts of 1.10 Å.
By those neighbours, the Zr polyhedra share corners and edges with one another and form chains; no two Se share an anion; no two Xe share an anion. All the bonds between cations and anions together form isolated groups and chains.

A calculation below may use another cell or other axes, or relax the structure again.

## Charges and bonding of Zr5Se4Xe12N24Cl12 in polymorph S11

It is one ordered structure, in space group P1.

Bader's analysis divides space at the surfaces across which the electron density has no gradient, so that each nucleus has a basin. The basins were found in the density of all electrons, rebuilt from the projector-augmented waves, with the weights of Yu and Trinkle in critic2. The smooth valence density was then added up in them, since a grid can't resolve the cusps at the nuclei.

The cell has 57 atoms, and these vectors in Å, which fix the axes x, y and z and all fractional coordinates: a₁ = (10.4893, -0.0022, 0.0123); a₂ = (0.9897, 13.1638, -0.0073); a₃ = (3.7356, 2.7710, 13.0624). The density is that of r²SCAN+rVV10 in VASP at 600 eV, on a 2×2×2 mesh of k-points, and is tabulated on a grid of 150×192×200 points.

```
       N       E                     dE             d eps       ncg     rms          rms(c)
DAV:   1    -0.784920766057E+03   -0.78492E+03   -0.12506E+01  4424   0.129E+01    0.386E+00
DAV:   2    -0.784655193083E+03    0.26557E+00   -0.75448E-01  5024   0.290E+00    0.237E+00
DAV:   3    -0.784650936154E+03    0.42569E-02   -0.18071E-01  5496   0.113E+00    0.122E+00
DAV:   4    -0.784649824252E+03    0.11119E-02   -0.34859E-02  5904   0.523E-01    0.291E-01
DAV:   5    -0.784649376132E+03    0.44812E-03   -0.84831E-03  5104   0.215E-01    0.136E-01
DAV:   6    -0.784649075991E+03    0.30014E-03   -0.13171E-03  5224   0.974E-02    0.787E-02
DAV:   7    -0.784648703945E+03    0.37205E-03   -0.40758E-04  4912   0.757E-02    0.187E-02
DAV:   8    -0.784648644447E+03    0.59499E-04   -0.35194E-04  4752   0.396E-02    0.216E-02
DAV:   9    -0.784648616153E+03    0.28294E-04   -0.88652E-05  4200   0.284E-02    0.985E-03
DAV:  10    -0.784648582330E+03    0.33823E-04   -0.38943E-05  3312   0.317E-02    0.672E-03
DAV:  11    -0.784648585808E+03   -0.34781E-05   -0.75084E-05  3568   0.191E-02
   1 F= -.78464859E+03 E0= -.78464859E+03  d E =-.630754E-18
```

This is critic2's table, with the atoms in order of atomic number. Volumes are in bohr³, each of 0.14818 Å³. The last column has the valence electrons in each basin, and the columns cp, ncp and mult, which label the sites, aren't used. Nor are Pop and Lap, the sums of the whole density and its Laplacian, which the cusps spoil.

```
* Integrated atomic properties
# Integrable properties 1 to 4
# Id   cp   ncp   Name  Z   mult     Volume            Pop             Lap          electrons
  1    1    1      N    7   --   1.01618016E+02  7.14749837E+00  8.15830472E-02  5.15352778E+00
  2    2    2      N    7   --   1.43428514E+02  7.04353727E+00  2.92520924E-02  5.04224483E+00
  3    3    3      N    7   --   1.31004100E+02  7.02552471E+00  2.22392932E-01  5.01282607E+00
  4    4    4      N    7   --   1.34803335E+02  6.99214065E+00 -9.98744145E-02  4.99188310E+00
  5    5    5      N    7   --   1.48198051E+02  6.99415084E+00  1.57940019E+00  5.01616117E+00
  6    6    6      N    7   --   1.40820576E+02  6.98600562E+00  1.80589289E-01  4.98127490E+00
  7    7    7      N    7   --   1.37121677E+02  7.02335217E+00  8.64401988E-01  5.04414720E+00
  8    8    8      N    7   --   1.05960146E+02  7.12289947E+00 -4.82669329E-02  5.14719627E+00
  9    9    9      N    7   --   1.46498422E+02  7.01333648E+00 -4.82407762E-01  5.02336081E+00
  10   10   10     N    7   --   1.40636649E+02  7.00666960E+00  5.11700268E-01  5.03345825E+00
  11   11   11     N    7   --   1.49825171E+02  7.01399884E+00 -4.23596295E-02  5.01944304E+00
  12   12   12     N    7   --   1.39098813E+02  7.04231672E+00  2.41255148E-01  5.04925170E+00
  13   13   13     N    7   --   1.47550679E+02  6.96121971E+00  1.38436756E+00  4.97014062E+00
  14   14   14     N    7   --   1.44143163E+02  6.97882509E+00  5.88847361E-01  4.99098063E+00
  15   15   15     N    7   --   1.47163892E+02  6.98889163E+00  9.33861363E-01  4.98658579E+00
  16   16   16     N    7   --   1.50112427E+02  7.02115730E+00 -7.27507908E-02  4.99735605E+00
  17   17   17     N    7   --   1.32262791E+02  6.95460615E+00 -3.15736737E-01  4.97411778E+00
  18   18   18     N    7   --   1.50504284E+02  7.02329631E+00  2.02034889E-01  5.03789744E+00
  19   19   19     N    7   --   1.46371330E+02  6.97257339E+00 -4.18682449E-01  5.00226876E+00
  20   20   20     N    7   --   1.33886206E+02  6.89259324E+00  6.25828067E-01  4.86912611E+00
  21   21   21     N    7   --   1.48146419E+02  6.97365856E+00  2.95712066E-02  4.97063604E+00
  22   22   22     N    7   --   1.39045712E+02  7.00275856E+00 -1.16800380E+00  4.99956729E+00
  23   23   23     N    7   --   1.38538799E+02  7.05133796E+00 -4.24344156E-01  5.02145693E+00
  24   24   24     N    7   --   1.26039635E+02  6.94038820E+00 -9.42042151E-03  4.86816617E+00
  25   25   25     Cl   17  --   2.14394735E+02  1.72742440E+01  7.16263233E-01  7.67913336E+00
  26   26   26     Cl   17  --   2.05440941E+02  1.71456729E+01  7.16069265E-01  7.67956548E+00
  27   27   27     Cl   17  --   2.36975183E+02  1.73041105E+01  2.80029191E-01  7.58294309E+00
  28   28   28     Cl   17  --   2.33956395E+02  1.72768021E+01 -2.17600147E-01  7.57295175E+00
  29   29   29     Cl   17  --   2.39991411E+02  1.71830119E+01 -1.34801093E+00  7.57233028E+00
  30   30   30     Cl   17  --   2.45176247E+02  1.70846111E+01  2.67001340E+00  7.58813899E+00
  31   31   31     Cl   17  --   2.55227227E+02  1.73751497E+01  5.74870199E-01  7.58669276E+00
  32   32   32     Cl   17  --   2.10976393E+02  1.73497985E+01  5.67311097E-01  7.64486027E+00
  33   33   33     Cl   17  --   2.19759488E+02  1.71854285E+01 -2.72491862E-01  7.65788959E+00
  34   34   34     Cl   17  --   2.10129975E+02  1.74214687E+01  3.55942367E-01  7.63874295E+00
  35   35   35     Cl   17  --   2.43324893E+02  1.71832223E+01  2.13159781E-01  7.58298298E+00
  36   36   36     Cl   17  --   2.11794466E+02  1.81577154E+01  7.60741421E-01  7.66691394E+00
  37   37   37     Se   34  --   2.60896211E+02  3.45974299E+01 -3.54432340E-01  6.84044603E+00
  38   38   38     Se   34  --   2.44443961E+02  3.34322217E+01  1.14861970E-02  6.97349633E+00
  39   39   39     Se   34  --   2.78009812E+02  3.42463881E+01  7.57491753E-01  6.85737910E+00
  40   40   40     Se   34  --   2.37862795E+02  3.36483207E+01  9.21102154E-02  6.96559931E+00
  41   41   41     Zr   40  --   8.50104463E+01  3.62705162E+01 -7.94824332E-02  9.67002388E+00
  42   42   42     Zr   40  --   8.92723854E+01  3.63057340E+01 -3.33986019E-01  9.85001742E+00
  43   43   43     Zr   40  --   8.97475789E+01  3.62153962E+01 -2.10245608E-01  9.85930753E+00
  44   44   44     Zr   40  --   8.48022578E+01  3.62785135E+01 -2.68298279E-01  9.66624578E+00
  45   45   45     Zr   40  --   8.89516903E+01  3.66921479E+01 -2.77667179E-01  9.85345011E+00
  46   46   46     Xe   54  --   3.95769644E+02  5.21239644E+01 -6.92416734E-01  7.98373424E+00
  47   47   47     Xe   54  --   3.90789379E+02  5.21909912E+01  1.42250285E+00  7.97833248E+00
  48   48   48     Xe   54  --   3.83720445E+02  6.15770489E+01  2.02612300E+00  7.98548513E+00
  49   49   49     Xe   54  --   3.76995924E+02  5.21714011E+01 -1.74009650E+00  7.99159221E+00
  50   50   50     Xe   54  --   3.74675227E+02  5.21584746E+01 -1.17154181E+00  7.98819790E+00
  51   51   51     Xe   54  --   3.87034278E+02  5.18923552E+01  2.65198820E-01  7.98150009E+00
  52   52   52     Xe   54  --   3.85307967E+02  5.36534110E+01 -2.78908935E+00  7.98393033E+00
  53   53   53     Xe   54  --   4.05748876E+02  5.26052657E+01 -1.57501987E+00  7.98512024E+00
  54   54   54     Xe   54  --   3.77157225E+02  5.36331800E+01 -2.95395333E+00  7.97586467E+00
  55   55   55     Xe   54  --   3.90649230E+02  5.22653700E+01 -5.43837718E-01  7.98222748E+00
  56   56   56     Xe   54  --   3.99538432E+02  5.20262697E+01  1.43947593E+00  7.98832834E+00
  57   57   57     Xe   54  --   3.93104730E+02  5.35663328E+01 -2.43385691E+00  7.98350129E+00
------------------------------------------------------------------------------------------------
  Sum                            1.21694147E+04  1.33366471E+03 -3.65130148E-12  3.84000000E+02
```

critic2 took 30.8 s, reading the grids included, with 16 threads (Intel(R) Xeon(R) Processor).

The basins hold 384.000 of the cell's 384 valence electrons, and fill 1803.32 of its 1803.32 Å³. An atom's charge is the valence count that the calculation gives it, less the electrons N in its basin. Its radius is that of a sphere of the basin's volume.

| Site | Atoms | Fractional position | Valence | N | Charge (e) | Volume (Å³) | Radius (Å) |
| --- | --- | --- | --- | --- | --- | --- | --- |
| Zr1 | 1 | 0.684 0.897 0.759 | 12 | 9.670 | +2.330 | 12.60 | 1.44 |
| Zr2 | 1 | 0.448 0.133 0.723 | 12 | 9.850 | +2.150 | 13.23 | 1.47 |
| Zr3 | 1 | 0.091 0.258 0.748 | 12 | 9.859 | +2.141 | 13.30 | 1.47 |
| Zr4 | 1 | 0.840 0.487 0.731 | 12 | 9.666 | +2.334 | 12.57 | 1.44 |
| Zr5 | 1 | 0.771 0.192 0.735 | 12 | 9.854 | +2.146 | 13.18 | 1.47 |
| Se1 | 1 | 0.940 0.116 0.846 | 6 | 6.840 | -0.840 | 38.66 | 2.10 |
| Se2 | 1 | 0.955 0.331 0.618 | 6 | 6.973 | -0.973 | 36.22 | 2.05 |
| Se3 | 1 | 0.607 0.268 0.619 | 6 | 6.857 | -0.857 | 41.20 | 2.14 |
| Se4 | 1 | 0.578 0.064 0.858 | 6 | 6.966 | -0.966 | 35.25 | 2.03 |
| Xe1 | 1 | 0.394 0.222 0.098 | 8 | 7.984 | +0.016 | 58.65 | 2.41 |
| Xe2 | 1 | 0.658 0.660 0.122 | 8 | 7.978 | +0.022 | 57.91 | 2.40 |
| Xe3 | 1 | 0.013 0.775 0.114 | 8 | 7.986 | +0.014 | 56.86 | 2.39 |
| Xe4 | 1 | 0.043 0.104 0.107 | 8 | 7.992 | +0.008 | 55.87 | 2.37 |
| Xe5 | 1 | 0.685 0.987 0.115 | 8 | 7.988 | +0.012 | 55.52 | 2.37 |
| Xe6 | 1 | 0.679 0.769 0.388 | 8 | 7.981 | +0.019 | 57.35 | 2.39 |
| Xe7 | 1 | 0.021 0.550 0.371 | 8 | 7.984 | +0.016 | 57.10 | 2.39 |
| Xe8 | 1 | 0.714 0.124 0.363 | 8 | 7.985 | +0.015 | 60.13 | 2.43 |
| Xe9 | 1 | 0.379 0.499 0.870 | 8 | 7.976 | +0.024 | 55.89 | 2.37 |
| Xe10 | 1 | 0.045 0.882 0.377 | 8 | 7.982 | +0.018 | 57.89 | 2.40 |
| Xe11 | 1 | 0.089 0.202 0.377 | 8 | 7.988 | +0.012 | 59.21 | 2.42 |
| Xe12 | 1 | 0.027 0.433 0.113 | 8 | 7.984 | +0.016 | 58.25 | 2.40 |
| N1 | 1 | 0.280 0.991 0.838 | 5 | 5.154 | -0.154 | 15.06 | 1.53 |
| N2 | 1 | 0.371 0.353 0.399 | 5 | 5.042 | -0.042 | 21.25 | 1.72 |
| N3 | 1 | 0.147 0.919 0.669 | 5 | 5.013 | -0.013 | 19.41 | 1.67 |
| N4 | 1 | 0.361 0.683 0.638 | 5 | 4.992 | +0.008 | 19.98 | 1.68 |
| N5 | 1 | 0.338 0.518 0.159 | 5 | 5.016 | -0.016 | 21.96 | 1.74 |
| N6 | 1 | 0.642 0.478 0.389 | 5 | 4.981 | +0.019 | 20.87 | 1.71 |
| N7 | 1 | 0.125 0.710 0.847 | 5 | 5.044 | -0.044 | 20.32 | 1.69 |
| N8 | 1 | 0.256 0.408 0.638 | 5 | 5.147 | -0.147 | 15.70 | 1.55 |
| N9 | 1 | 0.338 0.698 0.402 | 5 | 5.023 | -0.023 | 21.71 | 1.73 |
| N10 | 1 | 0.342 0.908 0.082 | 5 | 5.034 | -0.034 | 20.84 | 1.71 |
| N11 | 1 | 0.372 0.999 0.428 | 5 | 5.019 | -0.019 | 22.20 | 1.74 |
| N12 | 1 | 0.742 0.301 0.083 | 5 | 5.049 | -0.049 | 20.61 | 1.70 |
| N13 | 1 | 0.682 0.366 0.110 | 5 | 4.970 | +0.030 | 21.86 | 1.73 |
| N14 | 1 | 0.356 0.632 0.364 | 5 | 4.991 | +0.009 | 21.36 | 1.72 |
| N15 | 1 | 0.356 0.853 0.150 | 5 | 4.987 | +0.013 | 21.81 | 1.73 |
| N16 | 1 | 0.387 0.976 0.355 | 5 | 4.997 | +0.003 | 22.24 | 1.74 |
| N17 | 1 | 0.058 0.644 0.874 | 5 | 4.974 | +0.026 | 19.60 | 1.67 |
| N18 | 1 | 0.719 0.431 0.348 | 5 | 5.038 | -0.038 | 22.30 | 1.75 |
| N19 | 1 | 0.324 0.597 0.118 | 5 | 5.002 | -0.002 | 21.69 | 1.73 |
| N20 | 1 | 0.332 0.464 0.591 | 5 | 4.869 | +0.131 | 19.84 | 1.68 |
| N21 | 1 | 0.432 0.322 0.335 | 5 | 4.971 | +0.029 | 21.95 | 1.74 |
| N22 | 1 | 0.122 0.869 0.623 | 5 | 5.000 | 0.000 | 20.60 | 1.70 |
| N23 | 1 | 0.421 0.750 0.631 | 5 | 5.021 | -0.021 | 20.53 | 1.70 |
| N24 | 1 | 0.207 0.933 0.884 | 5 | 4.868 | +0.132 | 18.68 | 1.65 |
| Cl1 | 1 | 0.844 0.049 0.635 | 7 | 7.679 | -0.679 | 31.77 | 1.96 |
| Cl2 | 1 | 0.689 0.326 0.842 | 7 | 7.680 | -0.680 | 30.44 | 1.94 |
| Cl3 | 1 | 0.832 0.855 0.862 | 7 | 7.583 | -0.583 | 35.12 | 2.03 |
| Cl4 | 1 | 0.770 0.801 0.632 | 7 | 7.573 | -0.573 | 34.67 | 2.02 |
| Cl5 | 1 | 0.744 0.571 0.867 | 7 | 7.572 | -0.572 | 35.56 | 2.04 |
| Cl6 | 1 | 0.019 0.596 0.638 | 7 | 7.588 | -0.588 | 36.33 | 2.05 |
| Cl7 | 1 | 0.505 0.794 0.864 | 7 | 7.587 | -0.587 | 37.82 | 2.08 |
| Cl8 | 1 | 0.006 0.393 0.847 | 7 | 7.645 | -0.645 | 31.26 | 1.95 |
| Cl9 | 1 | 0.262 0.165 0.627 | 7 | 7.658 | -0.658 | 32.56 | 1.98 |
| Cl10 | 1 | 0.522 0.986 0.639 | 7 | 7.639 | -0.639 | 31.14 | 1.95 |
| Cl11 | 1 | 0.696 0.533 0.626 | 7 | 7.583 | -0.583 | 36.06 | 2.05 |
| Cl12 | 1 | 0.281 0.233 0.840 | 7 | 7.667 | -0.667 | 31.38 | 1.96 |

For an error bar the charges were found again in r²SCAN with lighter settings: 500 eV, a 1×1×1 mesh, a grid of 128×160×180 points and no rVV10.

```
* Integrated atomic properties
# Integrable properties 1 to 4
# Id   cp   ncp   Name  Z   mult     Volume            Pop             Lap          electrons
  1    1    1      N    7   --   1.01606368E+02  7.12583584E+00 -1.97709446E-01  5.15595817E+00
  2    2    2      N    7   --   1.43416945E+02  6.97827366E+00 -9.65433627E-03  5.02918530E+00
  3    3    3      N    7   --   1.30121440E+02  6.98226120E+00 -2.99532394E-01  4.97635188E+00
  4    4    4      N    7   --   1.35625829E+02  7.06476731E+00 -8.32552161E-02  5.04819453E+00
  5    5    5      N    7   --   1.47988052E+02  6.99767439E+00 -6.01862747E-02  4.99847626E+00
  6    6    6      N    7   --   1.41670461E+02  7.01908316E+00 -1.69369977E+00  5.04235012E+00
  7    7    7      N    7   --   1.36877761E+02  6.99788275E+00  4.49242723E-02  5.02239707E+00
  8    8    8      N    7   --   1.06037562E+02  7.18767985E+00  9.99326194E-02  5.15157833E+00
  9    9    9      N    7   --   1.46809592E+02  7.02608449E+00 -3.92716453E-01  5.04758812E+00
  10   10   10     N    7   --   1.40118253E+02  6.97152443E+00  1.79824994E-01  4.98994426E+00
  11   11   11     N    7   --   1.49542044E+02  7.01995334E+00  2.73904144E-02  4.99937440E+00
  12   12   12     N    7   --   1.38720944E+02  7.16014046E+00  1.15246519E+00  5.01669049E+00
  13   13   13     N    7   --   1.48125642E+02  6.96855600E+00 -1.04198527E+00  5.00192615E+00
  14   14   14     N    7   --   1.43746729E+02  6.94126628E+00 -3.61741669E-01  4.96616718E+00
  15   15   15     N    7   --   1.48034154E+02  6.97992991E+00 -2.03505932E-01  5.02914683E+00
  16   16   16     N    7   --   1.50588949E+02  7.00969360E+00  6.58519807E-01  5.01620351E+00
  17   17   17     N    7   --   1.32494479E+02  6.97456695E+00 -9.21305467E-02  4.99543426E+00
  18   18   18     N    7   --   1.49695843E+02  7.01528363E+00 -5.06890588E-01  4.97566595E+00
  19   19   19     N    7   --   1.46768882E+02  6.96535499E+00  1.32755586E+00  5.01932279E+00
  20   20   20     N    7   --   1.33839645E+02  6.81924080E+00 -4.24683167E-01  4.86518646E+00
  21   21   21     N    7   --   1.48284558E+02  6.94297923E+00 -1.73957995E-01  4.98274921E+00
  22   22   22     N    7   --   1.40014728E+02  7.03811645E+00 -1.86471882E+00  5.03592365E+00
  23   23   23     N    7   --   1.37419683E+02  6.98465535E+00 -1.23418822E-01  4.96442562E+00
  24   24   24     N    7   --   1.26093184E+02  6.84391631E+00  1.04952192E-01  4.86655247E+00
  25   25   25     Cl   17  --   2.14385235E+02  1.80653793E+01  1.81275329E-01  7.67967819E+00
  26   26   26     Cl   17  --   2.05321066E+02  1.75046518E+01 -7.79915582E-01  7.67985649E+00
  27   27   27     Cl   17  --   2.36958594E+02  1.72061180E+01  4.34635085E-01  7.58363818E+00
  28   28   28     Cl   17  --   2.33794764E+02  1.71041033E+01 -1.95533701E+00  7.57308143E+00
  29   29   29     Cl   17  --   2.39897230E+02  1.71607486E+01 -6.93361579E-01  7.57285789E+00
  30   30   30     Cl   17  --   2.45113978E+02  1.69308320E+01 -6.05634895E-01  7.58889853E+00
  31   31   31     Cl   17  --   2.55029988E+02  1.71433775E+01  1.89927110E-01  7.58740608E+00
  32   32   32     Cl   17  --   2.11131204E+02  1.78435908E+01  2.24491094E-01  7.64586850E+00
  33   33   33     Cl   17  --   2.19952700E+02  1.70075181E+01  1.41872303E-01  7.65982111E+00
  34   34   34     Cl   17  --   2.10276239E+02  1.82993527E+01  2.03383675E-01  7.63986758E+00
  35   35   35     Cl   17  --   2.43357218E+02  1.73992935E+01  2.34185870E-01  7.58394438E+00
  36   36   36     Cl   17  --   2.11907913E+02  1.78710082E+01 -9.13182646E-01  7.66769863E+00
  37   37   37     Se   34  --   2.60749304E+02  3.32539881E+01 -1.83176804E-01  6.84188220E+00
  38   38   38     Se   34  --   2.44271210E+02  3.44096498E+01 -6.11756725E-01  6.97233242E+00
  39   39   39     Se   34  --   2.77800548E+02  3.36549611E+01 -2.02999941E-01  6.85793555E+00
  40   40   40     Se   34  --   2.37781421E+02  3.37534688E+01  3.20167459E-02  6.96408093E+00
  41   41   41     Zr   40  --   8.52130847E+01  3.58361860E+01  3.43725644E-02  9.66997238E+00
  42   42   42     Zr   40  --   8.92542060E+01  3.62230982E+01  1.29976083E-01  9.84886177E+00
  43   43   43     Zr   40  --   8.97401428E+01  3.61497003E+01  8.67317933E-02  9.85862967E+00
  44   44   44     Zr   40  --   8.50079743E+01  3.60535457E+01 -1.50297143E-01  9.66637036E+00
  45   45   45     Zr   40  --   8.89722969E+01  3.63446057E+01 -1.50286913E-01  9.85251111E+00
  46   46   46     Xe   54  --   3.95296951E+02  5.00272275E+01  9.57881877E-01  7.98316156E+00
  47   47   47     Xe   54  --   3.90734618E+02  5.26616612E+01  2.47879514E+00  7.97915436E+00
  48   48   48     Xe   54  --   3.83586251E+02  5.24904503E+01  1.98260979E+00  7.98508856E+00
  49   49   49     Xe   54  --   3.76957067E+02  5.04858601E+01  1.39930444E+00  7.99106629E+00
  50   50   50     Xe   54  --   3.74571145E+02  5.20040410E+01 -4.69233165E-01  7.98795666E+00
  51   51   51     Xe   54  --   3.87142769E+02  5.84069929E+01  4.93276382E-01  7.98208672E+00
  52   52   52     Xe   54  --   3.85403183E+02  5.24663342E+01 -6.70398062E-01  7.98425039E+00
  53   53   53     Xe   54  --   4.05964076E+02  5.11686262E+01  3.57421030E+00  7.98550410E+00
  54   54   54     Xe   54  --   3.77071991E+02  5.09272655E+01 -2.26253609E-01  7.97626902E+00
  55   55   55     Xe   54  --   3.90520939E+02  5.46715352E+01 -2.38633888E+00  7.98218024E+00
  56   56   56     Xe   54  --   3.99599153E+02  5.11862834E+01  1.12882836E+00  7.98814654E+00
  57   57   57     Xe   54  --   3.93008470E+02  5.06208696E+01  2.46203654E-02  7.98315322E+00
------------------------------------------------------------------------------------------------
  Sum                            1.21694147E+04  1.32034704E+03  2.85014720E-12  3.84000004E+02
```

critic2 took 12.4 s, reading the grids included, with 16 threads (Intel(R) Xeon(R) Processor).

Then they were found with those settings in the hybrid HSE06.

```
       N       E                     dE             d eps       ncg     rms          rms(c)
DAV:   1    -0.391455612529E+03   -0.39146E+03   -0.13169E+01   576   0.985E+00    0.745E+00
DAV:   2    -0.391546250197E+03   -0.90638E-01   -0.30746E-01   592   0.163E+00    0.607E+00
DAV:   3    -0.391547623662E+03   -0.13735E-02   -0.36028E-02   624   0.548E-01    0.466E+00
DAV:   4    -0.391550888964E+03   -0.32653E-02   -0.15037E-02   592   0.281E-01    0.352E+00
DAV:   5    -0.391554728597E+03   -0.38396E-02   -0.47864E-03   464   0.175E-01    0.264E+00
DAV:   6    -0.391557529044E+03   -0.28004E-02   -0.24959E-03   384   0.136E-01    0.198E+00
DAV:   7    -0.391559920405E+03   -0.23914E-02   -0.16175E-03   336   0.121E-01    0.148E+00
DAV:   8    -0.391561602329E+03   -0.16819E-02   -0.11625E-03   336   0.119E-01    0.111E+00
DAV:   9    -0.391562787441E+03   -0.11851E-02   -0.88597E-04   288   0.105E-01    0.835E-01
DAV:  10    -0.391563591560E+03   -0.80412E-03   -0.60094E-04   288   0.937E-02    0.628E-01
DAV:  11    -0.391564065297E+03   -0.47374E-03   -0.37170E-04   288   0.750E-02    0.472E-01
DAV:  12    -0.391564505516E+03   -0.44022E-03   -0.32869E-04   288   0.672E-02    0.357E-01
DAV:  13    -0.391564754125E+03   -0.24861E-03   -0.16990E-04   272   0.527E-02    0.269E-01
DAV:  14    -0.391564907819E+03   -0.15369E-03   -0.10529E-04   272   0.447E-02
   1 F= -.39156491E+03 E0= -.39156491E+03  d E =-.754988E-11
```

```
* Integrated atomic properties
# Integrable properties 1 to 4
# Id   cp   ncp   Name  Z   mult     Volume            Pop             Lap          electrons
  1    1    1      N    7   --   1.01619164E+02  7.12352345E+00 -1.66538974E-01  5.15387960E+00
  2    2    2      N    7   --   1.43759873E+02  6.97786050E+00 -3.02151697E-03  5.02937308E+00
  3    3    3      N    7   --   1.30320034E+02  6.98513348E+00 -2.73636694E-01  4.97922211E+00
  4    4    4      N    7   --   1.35765334E+02  7.06258897E+00 -6.90980769E-02  5.04597164E+00
  5    5    5      N    7   --   1.48426834E+02  6.99834985E+00 -3.89121452E-03  4.99942812E+00
  6    6    6      N    7   --   1.41944055E+02  7.01853950E+00 -1.50456782E+00  5.04210146E+00
  7    7    7      N    7   --   1.37111484E+02  6.99804504E+00  4.26028647E-02  5.02250627E+00
  8    8    8      N    7   --   1.06112027E+02  7.18530702E+00  9.10518629E-02  5.14944531E+00
  9    9    9      N    7   --   1.46974184E+02  7.01776840E+00 -3.23988801E-01  5.03952322E+00
  10   10   10     N    7   --   1.40598862E+02  6.97507914E+00  1.61167954E-01  4.99398010E+00
  11   11   11     N    7   --   1.49991641E+02  7.02129229E+00  3.47774763E-02  5.00125809E+00
  12   12   12     N    7   --   1.39188100E+02  7.15961863E+00  1.19593732E+00  5.01644358E+00
  13   13   13     N    7   --   1.48566338E+02  6.96947943E+00 -1.02077324E+00  5.00300384E+00
  14   14   14     N    7   --   1.44144205E+02  6.94939023E+00 -3.27591097E-01  4.97456028E+00
  15   15   15     N    7   --   1.48425076E+02  6.97650908E+00 -1.39599177E-01  5.02614111E+00
  16   16   16     N    7   --   1.51116839E+02  7.00872437E+00  6.53677771E-01  5.01578628E+00
  17   17   17     N    7   --   1.32823338E+02  6.97457095E+00 -1.03807552E-01  4.99536791E+00
  18   18   18     N    7   --   1.50236432E+02  7.01614733E+00 -4.85933109E-01  4.97694992E+00
  19   19   19     N    7   --   1.47228007E+02  6.96504417E+00  1.34040157E+00  5.01922812E+00
  20   20   20     N    7   --   1.33980160E+02  6.81800313E+00 -4.12610024E-01  4.86424820E+00
  21   21   21     N    7   --   1.48655537E+02  6.94351698E+00 -1.53716896E-01  4.98390309E+00
  22   22   22     N    7   --   1.40188926E+02  7.03546179E+00 -1.95163434E+00  5.03323482E+00
  23   23   23     N    7   --   1.37682541E+02  6.98683492E+00 -1.59696448E-01  4.96652880E+00
  24   24   24     N    7   --   1.26219924E+02  6.84187691E+00  9.39847687E-02  4.86484810E+00
  25   25   25     Cl   17  --   2.14245902E+02  1.80728254E+01  1.22757058E-01  7.68663479E+00
  26   26   26     Cl   17  --   2.05152951E+02  1.75122595E+01 -7.99549452E-01  7.68689745E+00
  27   27   27     Cl   17  --   2.37123987E+02  1.72186627E+01  3.81678852E-01  7.59507462E+00
  28   28   28     Cl   17  --   2.34028605E+02  1.71169330E+01 -2.08274266E+00  7.58471225E+00
  29   29   29     Cl   17  --   2.40135740E+02  1.71737432E+01 -6.84928745E-01  7.58453346E+00
  30   30   30     Cl   17  --   2.45205700E+02  1.69430290E+01 -4.48479801E-01  7.60003294E+00
  31   31   31     Cl   17  --   2.55232974E+02  1.71557591E+01  2.38000708E-01  7.59865595E+00
  32   32   32     Cl   17  --   2.11084106E+02  1.78512862E+01  1.50275685E-01  7.65324072E+00
  33   33   33     Cl   17  --   2.19750956E+02  1.70142358E+01  1.28105975E-01  7.66679445E+00
  34   34   34     Cl   17  --   2.10157096E+02  1.83073570E+01  2.46150403E-01  7.64745901E+00
  35   35   35     Cl   17  --   2.43582834E+02  1.74121498E+01  1.54149921E-01  7.59569965E+00
  36   36   36     Cl   17  --   2.11870083E+02  1.78776401E+01 -8.73438261E-01  7.67457530E+00
  37   37   37     Se   34  --   2.61129243E+02  3.32676934E+01 -1.85296930E-01  6.85524994E+00
  38   38   38     Se   34  --   2.44486189E+02  3.44229495E+01 -5.34051216E-01  6.98512624E+00
  39   39   39     Se   34  --   2.78008286E+02  3.36680866E+01 -2.82227838E-01  6.87075358E+00
  40   40   40     Se   34  --   2.37996046E+02  3.37671073E+01  9.44224204E-03  6.97716455E+00
  41   41   41     Zr   40  --   8.47692785E+01  3.57974660E+01  5.16065839E-02  9.63144605E+00
  42   42   42     Zr   40  --   8.89641579E+01  3.61909156E+01  1.04127096E-01  9.81677185E+00
  43   43   43     Zr   40  --   8.94427815E+01  3.61172119E+01  1.31609301E-01  9.82631724E+00
  44   44   44     Zr   40  --   8.45681788E+01  3.60148642E+01 -1.15372474E-01  9.62769784E+00
  45   45   45     Zr   40  --   8.87044991E+01  3.63123038E+01 -1.65128459E-01  9.82017174E+00
  46   46   46     Xe   54  --   3.94766330E+02  5.00278607E+01  9.51288214E-01  7.98466474E+00
  47   47   47     Xe   54  --   3.89851464E+02  5.26620003E+01  2.37273090E+00  7.97865291E+00
  48   48   48     Xe   54  --   3.83047952E+02  5.24903569E+01  1.89303365E+00  7.98557974E+00
  49   49   49     Xe   54  --   3.76588109E+02  5.04863813E+01  1.39430626E+00  7.99279244E+00
  50   50   50     Xe   54  --   3.74063519E+02  5.20048982E+01 -4.31396317E-01  7.98906456E+00
  51   51   51     Xe   54  --   3.86502324E+02  5.84076048E+01  4.56365007E-01  7.98229358E+00
  52   52   52     Xe   54  --   3.84742016E+02  5.24671989E+01 -8.83912828E-01  7.98510822E+00
  53   53   53     Xe   54  --   4.05400314E+02  5.11693607E+01  3.58704051E+00  7.98683602E+00
  54   54   54     Xe   54  --   3.76175137E+02  5.09282225E+01 -2.69075785E-01  7.97648411E+00
  55   55   55     Xe   54  --   3.89910973E+02  5.46718707E+01 -2.25616647E+00  7.98277438E+00
  56   56   56     Xe   54  --   3.99111318E+02  5.11869692E+01  1.12182726E+00  7.98986979E+00
  57   57   57     Xe   54  --   3.92536690E+02  5.06210407E+01  3.77501481E-03  7.98394084E+00
------------------------------------------------------------------------------------------------
  Sum                            1.21694147E+04  1.32034691E+03 -3.14439533E-12  3.84000004E+02
```

The error bar is the root of the sum of the squares of the two changes in each element's mean. It covers the settings and the choice between these two functionals, and not the choice of how to divide space.

| Element | First run (e) | Lighter settings (e) | HSE06 (e) | ± |
| --- | --- | --- | --- | --- |
| Zr | +2.220 | +2.221 | +2.256 | 0.035 |
| Se | -0.909 | -0.909 | -0.922 | 0.013 |
| Xe | +0.016 | +0.016 | +0.015 | 0.001 |
| N | -0.008 | -0.008 | -0.008 | 0.000 |
| Cl | -0.621 | -0.622 | -0.631 | 0.009 |

Hirshfeld's rule divides space otherwise. It shares the density at each point among the atoms in proportion to their free, neutral densities, and usually gives smaller charges. Here it was applied to the smooth valence density of the first run.

```
* Integrated atomic properties
# Integrable properties 1 to 4
# Id   cp   ncp   Name  Z   mult     Volume            Pop             Lap          electrons
  1    1    1      N    7   --   9.59836648E+01  6.95365207E+00 -4.69104418E-01  4.95995853E+00
  2    2    2      N    7   --   1.44161494E+02  7.01247077E+00 -3.00208044E-02  5.01107777E+00
  3    3    3      N    7   --   1.30756606E+02  7.02063583E+00 -4.10753998E-02  5.00792216E+00
  4    4    4      N    7   --   1.38250392E+02  7.01127138E+00 -2.02150653E-03  5.01096799E+00
  5    5    5      N    7   --   1.51706858E+02  6.99635582E+00 -3.28570965E-04  5.01822369E+00
  6    6    6      N    7   --   1.44483005E+02  7.01687014E+00 -6.73338360E-03  5.01209184E+00
  7    7    7      N    7   --   1.38584609E+02  6.99456490E+00 -1.11730992E-02  5.01522737E+00
  8    8    8      N    7   --   1.00603276E+02  6.93704978E+00 -4.53969316E-01  4.96161248E+00
  9    9    9      N    7   --   1.48937997E+02  7.00188036E+00 -4.29357344E-04  5.01176893E+00
  10   10   10     N    7   --   1.42506476E+02  6.99260742E+00 -3.44084380E-02  5.01924814E+00
  11   11   11     N    7   --   1.51750781E+02  7.01094679E+00 -1.40932281E-02  5.01630793E+00
  12   12   12     N    7   --   1.42997558E+02  7.01484279E+00 -1.58349559E-02  5.02157586E+00
  13   13   13     N    7   --   1.50974038E+02  7.00542830E+00  5.61937802E-03  5.01430413E+00
  14   14   14     N    7   --   1.47040049E+02  7.00189538E+00 -3.40669452E-04  5.01400667E+00
  15   15   15     N    7   --   1.51504145E+02  7.01298725E+00  5.51829201E-03  5.01061101E+00
  16   16   16     N    7   --   1.55820728E+02  7.03821434E+00  7.37777849E-03  5.01431041E+00
  17   17   17     N    7   --   1.35808122E+02  6.99185931E+00 -1.96947456E-02  5.01131223E+00
  18   18   18     N    7   --   1.52685622E+02  7.00370085E+00 -1.65467831E-02  5.01812693E+00
  19   19   19     N    7   --   1.51066081E+02  6.98910230E+00 -3.98567088E-04  5.01866444E+00
  20   20   20     N    7   --   1.37896674E+02  6.95968385E+00  2.81190136E-02  4.93626811E+00
  21   21   21     N    7   --   1.51597371E+02  7.00960102E+00  5.09332549E-03  5.00654752E+00
  22   22   22     N    7   --   1.40069882E+02  7.00485191E+00 -1.01921511E-02  5.00159736E+00
  23   23   23     N    7   --   1.38849824E+02  7.03630584E+00 -2.67397059E-02  5.00632006E+00
  24   24   24     N    7   --   1.31428054E+02  7.01198752E+00  1.83206078E-02  4.93974229E+00
  25   25   25     Cl   17  --   1.75195846E+02  1.67067303E+01 -1.19496346E+00  7.11718643E+00
  26   26   26     Cl   17  --   1.67765500E+02  1.65759476E+01 -1.20162523E+00  7.11545739E+00
  27   27   27     Cl   17  --   1.98184715E+02  1.68783480E+01 -8.52379048E-01  7.16149770E+00
  28   28   28     Cl   17  --   1.96014168E+02  1.68600807E+01 -8.32825632E-01  7.16064439E+00
  29   29   29     Cl   17  --   2.01906115E+02  1.67687886E+01 -8.20354094E-01  7.16249078E+00
  30   30   30     Cl   17  --   2.06945045E+02  1.66668683E+01 -8.20867448E-01  7.17468365E+00
  31   31   31     Cl   17  --   2.14406663E+02  1.69574127E+01 -8.26124662E-01  7.17325942E+00
  32   32   32     Cl   17  --   1.74274117E+02  1.67997670E+01 -1.12436516E+00  7.10062454E+00
  33   33   33     Cl   17  --   1.77129823E+02  1.66172840E+01 -1.16763201E+00  7.09557492E+00
  34   34   34     Cl   17  --   1.74494142E+02  1.68713418E+01 -1.11701561E+00  7.09444738E+00
  35   35   35     Cl   17  --   2.04715629E+02  1.67608240E+01 -8.41516669E-01  7.16487735E+00
  36   36   36     Cl   17  --   1.72061435E+02  1.75921146E+01 -1.19112242E+00  7.10708023E+00
  37   37   37     Se   34  --   2.20497978E+02  3.39501057E+01 -7.83455439E-01  6.22596670E+00
  38   38   38     Se   34  --   2.02484655E+02  3.26351562E+01 -1.00551914E+00  6.21229306E+00
  39   39   39     Se   34  --   2.31185965E+02  3.35854165E+01 -8.07917545E-01  6.22881264E+00
  40   40   40     Se   34  --   1.97794596E+02  3.28538253E+01 -9.87581250E-01  6.20716924E+00
  41   41   41     Zr   40  --   2.35947548E+02  3.81764002E+01  3.69282388E+00  1.15490682E+01
  42   42   42     Zr   40  --   2.21792474E+02  3.80848946E+01  3.30413517E+00  1.15844132E+01
  43   43   43     Zr   40  --   2.20318203E+02  3.79888148E+01  3.28993325E+00  1.15875987E+01
  44   44   44     Zr   40  --   2.30726086E+02  3.81907878E+01  3.69698744E+00  1.15516823E+01
  45   45   45     Zr   40  --   2.07986844E+02  3.84809000E+01  2.87425795E+00  1.15854673E+01
  46   46   46     Xe   54  --   3.86721489E+02  5.21046798E+01 -1.88499827E-02  7.96472490E+00
  47   47   47     Xe   54  --   3.82575442E+02  5.21746599E+01  6.68372317E-03  7.96234528E+00
  48   48   48     Xe   54  --   3.78306024E+02  6.15664491E+01  9.50393734E-03  7.97510658E+00
  49   49   49     Xe   54  --   3.70004867E+02  5.21509666E+01 -3.83352151E-02  7.97147182E+00
  50   50   50     Xe   54  --   3.66966264E+02  5.21340405E+01 -4.71876606E-02  7.96408200E+00
  51   51   51     Xe   54  --   3.80609886E+02  5.18802351E+01  8.86324871E-03  7.96965131E+00
  52   52   52     Xe   54  --   3.75071437E+02  5.36268905E+01 -3.95836924E-02  7.95788216E+00
  53   53   53     Xe   54  --   3.94620945E+02  5.25819571E+01 -3.36002761E-02  7.96214366E+00
  54   54   54     Xe   54  --   3.65979217E+02  5.36043564E+01 -2.03308434E-02  7.94769702E+00
  55   55   55     Xe   54  --   3.85269938E+02  5.22551175E+01  1.18346337E-02  7.97221846E+00
  56   56   56     Xe   54  --   3.88819260E+02  5.20014646E+01 -4.48052241E-02  7.96383430E+00
  57   57   57     Xe   54  --   3.87179033E+02  5.35533139E+01  5.99116423E-03  7.97075330E+00
------------------------------------------------------------------------------------------------
  Sum                            1.21694147E+04  1.33366471E+03 -3.81091571E-10  3.84000000E+02
```

critic2 took 29.7 s, reading the grids included, with 16 threads (Intel(R) Xeon(R) Processor).

| Element | Valence | Mean N | Hirshfeld charge (e) | Bader charge (e) |
| --- | --- | --- | --- | --- |
| Zr | 12 | 11.572 | +0.428 | +2.220 |
| Se | 6 | 6.219 | -0.219 | -0.909 |
| Xe | 8 | 7.965 | +0.035 | +0.016 |
| N | 5 | 5.002 | -0.002 | -0.008 |
| Cl | 7 | 7.136 | -0.136 | -0.621 |

The nominal charges are oxidation states that were assumed with the composition, and not calculated, so they need not be this structure's. Against them the mean Bader charges are Zr +2.22 for +4 (56%), Se -0.91 for +4 (the opposite sign), Xe +0.02 for +4 (0%), N -0.01 for -3 (0%) and Cl -0.62 for -1 (62%).

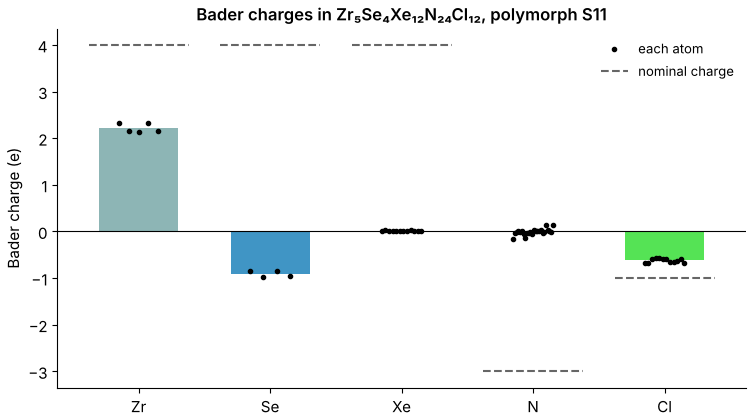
The Bader charge of each atom (dots) and each element's mean (bars), with the assumed nominal charges (dashed).

Neighbours are pairs with no third atom in the sphere that they span, and within 1.2 times either atom's nearest distance, with each distance scaled by the two covalent radii. A contact with under a fifth of the density of the densest one between the same elements is left out, as is one whose line dips twice. Along each pair's straight line the density of all electrons was interpolated, and its least value found. That lies close to the bond critical point of an unbent bond. It is low where closed shells touch, and higher where electrons are shared. Its place divides the distance into two radii.

| Pair | Distance (Å) | In the cell | Least density (e/Å³) | First radius (Å) | Second radius (Å) |
| --- | --- | --- | --- | --- | --- |
| N1–N24 | 1.096 | 1 | 4.789 | 0.56 | 0.54 |
| N2–N21 | 1.097 | 1 | 4.817 | 0.55 | 0.55 |
| N10–N15 | 1.097 | 1 | 4.813 | 0.55 | 0.55 |
| N11–N16 | 1.097 | 1 | 4.814 | 0.55 | 0.55 |
| N14–N9 | 1.097 | 1 | 4.814 | 0.55 | 0.55 |
| N17–N7 | 1.097 | 1 | 4.816 | 0.55 | 0.55 |
| N19–N5 | 1.097 | 1 | 4.815 | 0.55 | 0.55 |
| N20–N8 | 1.097 | 1 | 4.787 | 0.54 | 0.56 |
| N22–N3 | 1.097 | 1 | 4.817 | 0.55 | 0.55 |
| N23–N4 | 1.097 | 1 | 4.817 | 0.55 | 0.55 |
| N12–N13 | 1.098 | 1 | 4.813 | 0.55 | 0.55 |
| N18–N6 | 1.098 | 1 | 4.815 | 0.55 | 0.55 |
| Zr1–Cl4 | 2.340 | 1 | 0.637 | 1.12 | 1.22 |
| Zr1–Cl3 | 2.341 | 1 | 0.631 | 1.12 | 1.22 |
| Zr4–Cl5 | 2.341 | 1 | 0.635 | 1.12 | 1.22 |
| Zr4–Cl11 | 2.343 | 1 | 0.629 | 1.12 | 1.22 |
| Zr1–Cl7 | 2.352 | 1 | 0.617 | 1.13 | 1.22 |
| Zr4–Cl6 | 2.354 | 1 | 0.615 | 1.13 | 1.22 |
| Zr2–Cl10 | 2.452 | 1 | 0.497 | 1.18 | 1.28 |
| Zr3–Cl8 | 2.456 | 1 | 0.492 | 1.18 | 1.28 |
| Zr5–Cl1 | 2.518 | 1 | 0.431 | 1.21 | 1.31 |
| Zr5–Cl2 | 2.526 | 1 | 0.424 | 1.21 | 1.31 |
| Zr2–Cl12 | 2.546 | 1 | 0.398 | 1.22 | 1.32 |
| Zr3–Cl9 | 2.552 | 1 | 0.393 | 1.22 | 1.33 |
| Zr2–Cl9 | 2.610 | 1 | 0.350 | 1.25 | 1.36 |
| Zr3–Cl12 | 2.611 | 1 | 0.349 | 1.25 | 1.36 |
| Zr4–Cl2 | 2.668 | 1 | 0.306 | 1.28 | 1.39 |
| Zr1–Cl1 | 2.696 | 1 | 0.286 | 1.27 | 1.43 |
| Zr1–Cl10 | 2.729 | 1 | 0.265 | 1.28 | 1.45 |
| Zr4–Cl8 | 2.729 | 1 | 0.265 | 1.28 | 1.45 |
| Zr3–Se1 | 2.453 | 1 | 0.612 | 1.18 | 1.28 |
| Zr2–Se3 | 2.459 | 1 | 0.606 | 1.18 | 1.28 |
| Zr3–Se2 | 2.574 | 1 | 0.494 | 1.24 | 1.34 |
| Zr2–Se4 | 2.580 | 1 | 0.489 | 1.24 | 1.34 |
| Zr5–Se1 | 2.656 | 1 | 0.413 | 1.27 | 1.38 |
| Zr5–Se3 | 2.666 | 1 | 0.405 | 1.28 | 1.39 |
| Zr5–Se2 | 2.695 | 1 | 0.392 | 1.27 | 1.43 |
| Zr5–Se4 | 2.697 | 1 | 0.391 | 1.27 | 1.43 |
| Zr1–Se4 | 2.851 | 1 | 0.281 | 1.34 | 1.51 |
| Zr4–Se2 | 2.871 | 1 | 0.270 | 1.35 | 1.52 |
| Zr2–Zr5 | 3.588 | 1 | 0.156 | 1.97 | 1.61 |
| Zr3–Zr5 | 3.588 | 1 | 0.159 | 1.97 | 1.61 |
| Se2–Xe7 | 3.910 | 1 | 0.045 | 1.92 | 1.99 |
| Se4–Xe5 | 3.922 | 1 | 0.043 | 1.88 | 2.04 |
| Se2–Xe11 | 3.951 | 1 | 0.041 | 1.90 | 2.05 |
| Se1–Xe4 | 4.008 | 1 | 0.038 | 1.96 | 2.04 |
| Se1–Xe5 | 4.063 | 1 | 0.034 | 1.99 | 2.07 |
| Se3–Xe8 | 4.226 | 1 | 0.027 | 2.07 | 2.16 |
| Se4–Xe1 | 4.253 | 1 | 0.024 | 2.08 | 2.17 |
| Xe3–N24 | 3.584 | 1 | 0.039 | 2.01 | 1.58 |
| Xe9–N4 | 3.622 | 1 | 0.036 | 2.03 | 1.59 |
| Xe2–N19 | 3.676 | 1 | 0.033 | 2.06 | 1.62 |
| Xe6–N23 | 3.678 | 1 | 0.032 | 2.06 | 1.62 |
| Xe10–N22 | 3.687 | 1 | 0.032 | 2.06 | 1.62 |
| Xe6–N9 | 3.708 | 1 | 0.031 | 2.08 | 1.63 |
| Xe12–N12 | 3.732 | 1 | 0.031 | 2.09 | 1.64 |
| Xe9–N7 | 3.733 | 1 | 0.032 | 2.09 | 1.64 |
| Xe9–N17 | 3.742 | 1 | 0.032 | 2.10 | 1.65 |
| Xe12–N5 | 3.774 | 1 | 0.028 | 2.11 | 1.66 |
| Xe9–N19 | 3.825 | 1 | 0.025 | 2.14 | 1.68 |
| Xe9–Cl2 | 3.810 | 1 | 0.042 | 2.02 | 1.79 |
| Xe2–Cl5 | 3.829 | 1 | 0.038 | 2.03 | 1.80 |
| Xe9–Cl12 | 3.866 | 1 | 0.038 | 2.05 | 1.82 |
| Xe6–Cl4 | 3.871 | 1 | 0.036 | 2.05 | 1.82 |
| Xe7–Cl6 | 3.872 | 1 | 0.039 | 2.01 | 1.86 |
| Xe10–Cl4 | 3.906 | 1 | 0.034 | 2.07 | 1.84 |
| Xe8–Cl10 | 3.909 | 1 | 0.035 | 2.07 | 1.84 |
| Xe12–Cl8 | 3.910 | 1 | 0.033 | 2.07 | 1.84 |
| Xe4–Cl12 | 3.957 | 1 | 0.033 | 2.10 | 1.86 |
| Xe2–Cl3 | 4.001 | 1 | 0.029 | 2.12 | 1.88 |
| Xe9–Cl5 | 4.008 | 1 | 0.030 | 2.08 | 1.92 |
| Xe11–Cl1 | 4.019 | 1 | 0.028 | 2.13 | 1.89 |
| Xe9–Cl11 | 4.024 | 1 | 0.030 | 2.09 | 1.93 |
| Xe1–Cl12 | 4.030 | 1 | 0.027 | 2.14 | 1.89 |
| Xe6–Cl11 | 4.041 | 1 | 0.026 | 2.14 | 1.90 |
| Xe1–Cl2 | 4.072 | 1 | 0.025 | 2.16 | 1.91 |
| Xe5–Cl3 | 4.128 | 1 | 0.024 | 2.19 | 1.94 |
| Xe7–Cl11 | 4.170 | 1 | 0.023 | 2.17 | 2.00 |
| Xe9–Cl7 | 4.183 | 1 | 0.020 | 2.22 | 1.97 |
| Xe8–Cl1 | 4.243 | 1 | 0.019 | 2.25 | 1.99 |
| Xe11–Cl9 | 4.252 | 1 | 0.018 | 2.25 | 2.00 |
| Xe9–Cl8 | 4.359 | 1 | 0.016 | 2.31 | 2.05 |
| Xe1–Xe4 | 4.076 | 1 | 0.040 | 2.04 | 2.04 |
| Xe2–Xe3 | 4.098 | 1 | 0.038 | 2.05 | 2.05 |
| Xe3–Xe7 | 4.116 | 1 | 0.037 | 2.06 | 2.06 |
| Xe4–Xe5 | 4.130 | 1 | 0.036 | 2.06 | 2.06 |
| Xe12–Xe7 | 4.178 | 1 | 0.033 | 2.09 | 2.09 |
| Xe10–Xe6 | 4.180 | 1 | 0.033 | 2.09 | 2.09 |
| Xe11–Xe8 | 4.201 | 1 | 0.031 | 2.10 | 2.10 |
| Xe5–Xe6 | 4.204 | 1 | 0.032 | 2.10 | 2.10 |
| Xe1–Xe5 | 4.205 | 1 | 0.032 | 2.10 | 2.10 |
| Xe10–Xe4 | 4.223 | 1 | 0.031 | 2.11 | 2.11 |
| Xe3–Xe5 | 4.270 | 1 | 0.028 | 2.13 | 2.13 |
| Xe12–Xe9 | 4.270 | 1 | 0.028 | 2.13 | 2.13 |
| Xe1–Xe11 | 4.272 | 1 | 0.028 | 2.14 | 2.14 |
| Xe4–Xe8 | 4.274 | 1 | 0.028 | 2.14 | 2.14 |
| Xe10–Xe3 | 4.275 | 1 | 0.028 | 2.14 | 2.14 |
| Xe10–Xe11 | 4.285 | 1 | 0.027 | 2.14 | 2.14 |
| Xe1–Xe9 | 4.294 | 1 | 0.027 | 2.15 | 2.15 |
| Xe2–Xe6 | 4.302 | 1 | 0.027 | 2.15 | 2.15 |
| Xe5–Xe8 | 4.312 | 1 | 0.026 | 2.16 | 2.16 |
| Xe2–Xe5 | 4.316 | 1 | 0.026 | 2.16 | 2.16 |
| Xe3–Xe4 | 4.345 | 1 | 0.025 | 2.17 | 2.17 |
| Xe12–Xe4 | 4.360 | 1 | 0.024 | 2.18 | 2.18 |
| Xe11–Xe4 | 4.376 | 1 | 0.023 | 2.19 | 2.19 |
| Xe11–Xe12 | 4.379 | 1 | 0.023 | 2.19 | 2.19 |
| Xe3–Xe6 | 4.406 | 1 | 0.022 | 2.20 | 2.20 |
| Xe6–Xe7 | 4.419 | 1 | 0.021 | 2.21 | 2.21 |
| Xe10–Xe7 | 4.420 | 1 | 0.021 | 2.21 | 2.21 |
| Xe12–Xe3 | 4.512 | 1 | 0.018 | 2.26 | 2.26 |
| Xe10–Xe8 | 4.553 | 1 | 0.017 | 2.28 | 2.28 |
| Xe1–Xe12 | 4.566 | 1 | 0.017 | 2.28 | 2.28 |
| Xe11–Xe7 | 4.590 | 1 | 0.016 | 2.29 | 2.29 |

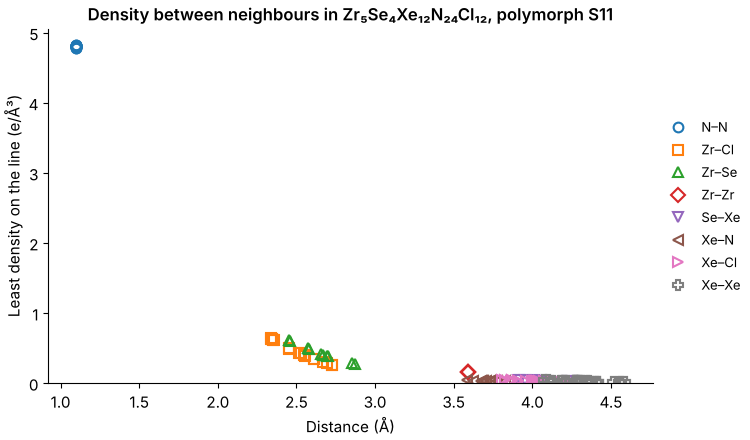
The least electron density on the straight line between each pair of neighbours, against their distance.

This is the density in e/Å³ along the densest contact of each pair of elements, against the share of the way from the first atom to the second.

| Share | N–N, 1.10 Å | Zr–Cl, 2.34 Å | Zr–Se, 2.45 Å | Zr–Zr, 3.59 Å | Se–Xe, 3.91 Å | Xe–N, 3.58 Å | Xe–Cl, 3.81 Å | Xe–Xe, 4.08 Å |
| --- | --- | --- | --- | --- | --- | --- | --- | --- |
| 0.15 | 23.8 | 20.2 | 16 | 4.83 | 2.68 | 8.23 | 6.11 | 4.4 |
| 0.20 | 9.46 | 6.61 | 5.82 | 2.21 | 1.05 | 2.18 | 1.75 | 1.4 |
| 0.25 | 6.05 | 4.03 | 3.55 | 0.865 | 0.566 | 1.06 | 0.891 | 0.727 |
| 0.30 | 5.25 | 2.46 | 2.1 | 0.366 | 0.298 | 0.609 | 0.49 | 0.377 |
| 0.35 | 5.03 | 1.44 | 1.24 | 0.218 | 0.153 | 0.337 | 0.258 | 0.188 |
| 0.40 | 4.92 | 0.899 | 0.801 | 0.176 | 0.081 | 0.181 | 0.133 | 0.0933 |
| 0.45 | 4.84 | 0.672 | 0.636 | 0.165 | 0.0502 | 0.0967 | 0.0708 | 0.0515 |
| 0.50 | 4.82 | 0.644 | 0.616 | 0.161 | 0.0455 | 0.0547 | 0.0452 | 0.0398 |
| 0.55 | 4.84 | 0.742 | 0.679 | 0.159 | 0.0647 | 0.0396 | 0.0442 | 0.0515 |
| 0.60 | 4.91 | 0.943 | 0.808 | 0.165 | 0.118 | 0.0465 | 0.0694 | 0.0933 |
| 0.65 | 5.03 | 1.24 | 1 | 0.205 | 0.23 | 0.0853 | 0.139 | 0.188 |
| 0.70 | 5.25 | 1.62 | 1.32 | 0.359 | 0.445 | 0.188 | 0.296 | 0.377 |
| 0.75 | 6.05 | 1.99 | 2.23 | 0.869 | 0.825 | 0.431 | 0.625 | 0.727 |
| 0.80 | 9.48 | 2.6 | 6.13 | 2.22 | 1.6 | 1 | 1.22 | 1.4 |
| 0.85 | 23.8 | 7.25 | 24 | 4.82 | 5.38 | 2.19 | 1.95 | 4.4 |

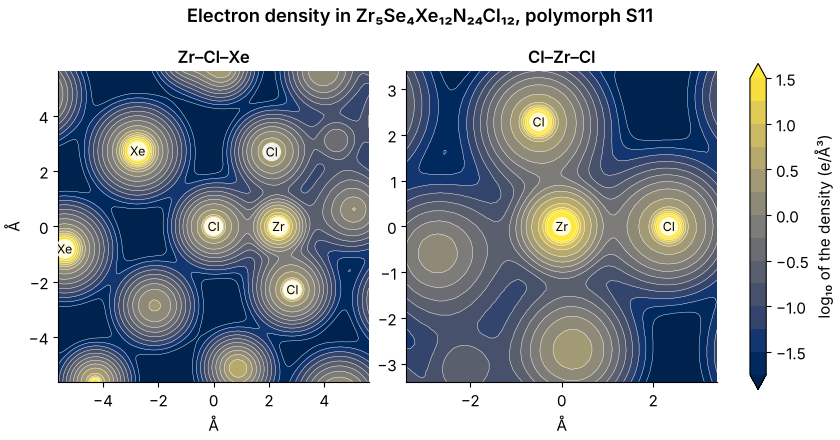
The density of all electrons in planes through Zr–Cl–Xe and Cl–Zr–Cl, with contours a quarter of a decade apart. Atoms within 0.35 Å of a plane are labelled.

The electron localisation function, ELF, is near 1 where electrons pair, 0.5 in a uniform gas, and near 0 between closed shells. It was found from the smooth valence orbitals on a grid of 64×80×84 points, so it is only qualitative near a nucleus, and means nothing inside the cores. These are its values along the same lines.

| Share | N–N | Zr–Cl | Zr–Se | Zr–Zr | Se–Xe | Xe–N | Xe–Cl | Xe–Xe |
| --- | --- | --- | --- | --- | --- | --- | --- | --- |
| 0.25 | 0.51 | 0.85 | 0.83 | 0.47 | 0.91 | 0.90 | 0.90 | 0.90 |
| 0.30 | 0.66 | 0.80 | 0.74 | 0.14 | 0.86 | 0.89 | 0.88 | 0.86 |
| 0.35 | 0.76 | 0.62 | 0.54 | 0.09 | 0.72 | 0.85 | 0.82 | 0.76 |
| 0.40 | 0.83 | 0.37 | 0.36 | 0.14 | 0.32 | 0.76 | 0.64 | 0.43 |
| 0.45 | 0.86 | 0.28 | 0.36 | 0.23 | 0.06 | 0.49 | 0.22 | 0.08 |
| 0.50 | 0.87 | 0.38 | 0.51 | 0.26 | 0.03 | 0.10 | 0.04 | 0.03 |
| 0.55 | 0.86 | 0.60 | 0.68 | 0.22 | 0.15 | 0.02 | 0.03 | 0.08 |
| 0.60 | 0.83 | 0.77 | 0.79 | 0.13 | 0.55 | 0.03 | 0.15 | 0.43 |
| 0.65 | 0.77 | 0.83 | 0.82 | 0.08 | 0.79 | 0.32 | 0.57 | 0.76 |
| 0.70 | 0.65 | 0.84 | 0.81 | 0.16 | 0.87 | 0.84 | 0.80 | 0.86 |
| 0.75 | 0.50 | 0.79 | 0.77 | 0.51 | 0.90 | 0.94 | 0.88 | 0.90 |

| Pair | Mean ELF where the density is least |
| --- | --- |
| N–N | 0.87 |
| Zr–Cl | 0.25 |
| Zr–Se | 0.38 |
| Zr–Zr | 0.22 |
| Se–Xe | 0.03 |
| Xe–N | 0.01 |
| Xe–Cl | 0.02 |
| Xe–Xe | 0.02 |

Its maxima above 0.6 that lie over 0.45 Å from every nucleus mark bonding pairs, lone pairs, or the closed outer shell of an anion or a cation. One this close to a heavy atom can lie inside its core. In a void with almost no density the function is unreliable. Those over 0.5 Å beyond the nearest atom's covalent radius aren't listed. This is the highest beside each site.

| Nearest site | ELF | Fractional position | Distance (Å) | Next nearest | Its distance (Å) |
| --- | --- | --- | --- | --- | --- |
| N20 | 0.97 | 0.375 0.500 0.560 | 0.67 | N8 | 1.77 |
| N24 | 0.97 | 0.156 0.900 0.917 | 0.70 | N1 | 1.79 |
| N16 | 0.97 | 0.391 0.962 0.310 | 0.68 | N11 | 1.77 |
| N17 | 0.97 | 0.016 0.600 0.893 | 0.72 | N7 | 1.81 |
| N19 | 0.97 | 0.312 0.650 0.095 | 0.72 | N5 | 1.81 |
| N9 | 0.97 | 0.328 0.738 0.429 | 0.69 | N14 | 1.78 |
| N11 | 0.97 | 0.359 0.012 0.476 | 0.70 | N16 | 1.80 |
| N6 | 0.97 | 0.594 0.512 0.417 | 0.74 | N18 | 1.84 |
| N22 | 0.97 | 0.109 0.838 0.595 | 0.67 | N3 | 1.77 |
| N21 | 0.97 | 0.469 0.300 0.298 | 0.66 | N2 | 1.75 |
| N18 | 0.97 | 0.766 0.400 0.321 | 0.69 | N6 | 1.79 |
| N4 | 0.97 | 0.328 0.638 0.643 | 0.70 | N23 | 1.79 |
| N2 | 0.97 | 0.328 0.375 0.440 | 0.72 | N21 | 1.82 |
| N7 | 0.97 | 0.172 0.750 0.833 | 0.71 | N17 | 1.80 |
| N15 | 0.97 | 0.359 0.812 0.190 | 0.69 | N10 | 1.78 |
| N12 | 0.97 | 0.781 0.262 0.060 | 0.71 | N13 | 1.81 |
| N5 | 0.97 | 0.344 0.462 0.190 | 0.77 | N19 | 1.87 |
| N14 | 0.97 | 0.359 0.588 0.345 | 0.69 | N9 | 1.78 |
| N13 | 0.97 | 0.641 0.412 0.131 | 0.78 | N12 | 1.88 |
| N3 | 0.97 | 0.156 0.950 0.702 | 0.71 | N22 | 1.80 |
| N10 | 0.97 | 0.328 0.938 0.036 | 0.72 | N15 | 1.81 |
| N23 | 0.96 | 0.469 0.788 0.631 | 0.73 | N4 | 1.82 |
| N1 | 0.96 | 0.328 0.025 0.810 | 0.68 | N24 | 1.78 |
| N8 | 0.96 | 0.203 0.375 0.667 | 0.70 | N20 | 1.80 |
| Se4 | 0.92 | 0.547 0.050 0.929 | 0.92 | N10 | 3.01 |
| Se2 | 0.92 | 0.969 0.362 0.560 | 0.80 | Zr4 | 3.14 |
| Se3 | 0.91 | 0.625 0.325 0.571 | 0.88 | N6 | 2.84 |
| Se1 | 0.91 | 0.922 0.062 0.893 | 0.84 | Cl3 | 3.11 |
| Cl10 | 0.91 | 0.469 0.950 0.631 | 0.80 | N23 | 2.72 |
| Cl9 | 0.91 | 0.250 0.125 0.595 | 0.79 | N3 | 2.87 |
| Cl8 | 0.90 | 0.047 0.438 0.857 | 0.81 | N17 | 2.80 |
| Cl1 | 0.90 | 0.922 0.038 0.619 | 0.80 | N3 | 2.90 |
| Cl12 | 0.90 | 0.297 0.275 0.869 | 0.80 | Zr2 | 3.10 |
| Cl2 | 0.90 | 0.609 0.338 0.857 | 0.82 | Zr5 | 2.98 |
| Xe10 | 0.90 | 0.031 0.812 0.417 | 0.96 | N9 | 3.42 |
| Xe4 | 0.90 | 0.953 0.088 0.119 | 0.94 | Xe5 | 3.22 |
| Xe9 | 0.90 | 0.422 0.562 0.833 | 0.96 | N4 | 3.03 |
| Xe2 | 0.90 | 0.609 0.638 0.083 | 0.94 | N19 | 2.97 |
| Xe1 | 0.90 | 0.484 0.238 0.083 | 0.94 | N12 | 2.88 |
| Xe6 | 0.90 | 0.719 0.738 0.440 | 0.94 | Cl4 | 3.14 |
| Xe3 | 0.90 | 0.953 0.750 0.179 | 0.95 | Xe7 | 3.49 |
| Xe7 | 0.90 | 0.969 0.575 0.429 | 0.94 | Cl6 | 3.16 |
| Xe11 | 0.90 | 0.141 0.262 0.345 | 0.95 | N2 | 3.11 |
| Xe5 | 0.90 | 0.609 0.950 0.119 | 0.94 | N15 | 2.92 |
| Xe8 | 0.90 | 0.766 0.175 0.310 | 0.96 | N12 | 3.28 |
| Xe12 | 0.90 | 0.969 0.388 0.167 | 0.95 | N18 | 3.22 |
| Zr2 | 0.90 | 0.406 0.100 0.750 | 0.62 | N1 | 1.99 |
| Zr4 | 0.90 | 0.875 0.475 0.762 | 0.62 | Cl8 | 2.13 |

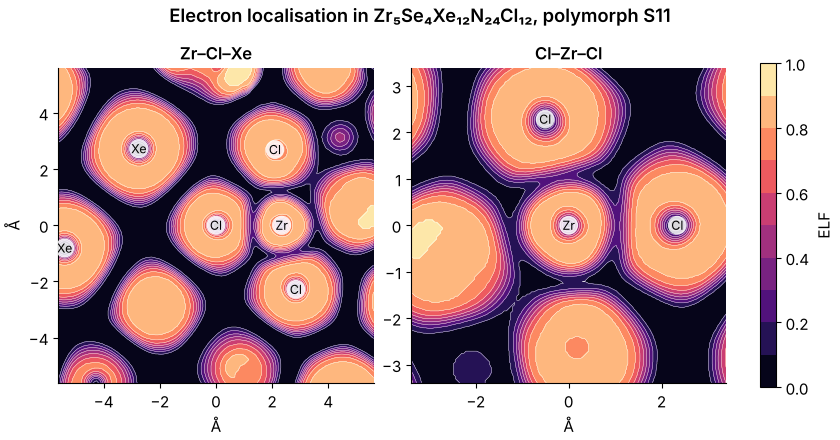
The electron localisation function of the valence electrons in planes through Zr–Cl–Xe and Cl–Zr–Cl. Atoms within 0.35 Å of a plane are labelled, and values inside their cores mean nothing. Any specks or ragged edges where the density is low are numerical noise.

VASP averages an electron's electrostatic energy in the smooth density over a small sphere round each nucleus. Between atoms of one element, a lower energy tends to bind the core electrons more tightly. It isn't a core level, which also feels exchange and correlation, and the true shape of the atom's own shells inside its sphere. So calculated core levels can split by more or less. These are VASP's values in eV, with the atoms in order of atomic number.

```
 average (electrostatic) potential at core
       1-129.8426       2-128.6950       3-128.5483       4-128.4607       5-128.4750
       6-128.5338       7-128.4197       8-129.8214       9-128.4712      10-128.5525
      11-128.6124      12-128.4523      13-128.4476      14-128.4701      15-128.5449
      16-128.6132      17-128.4198      18-128.5330      19-128.4746      20-129.6396
      21-128.6868      22-128.5320      23-128.4563      24-129.6531      25-154.2928
      26-154.2652      27-153.6885      28-153.5723      29-153.5791      30-153.5966
      31-153.6324      32-154.5030      33-154.8214      34-154.5187      35-153.6750
      36-154.8311      37 -62.0372      38 -62.3423      39 -62.0258      40 -62.3330
      41-115.5813      42-115.6336      43-115.6112      44-115.5840      45-115.7126
      46 -61.2103      47 -60.9532      48 -61.0858      49 -61.2326      50 -61.1060
      51 -61.0169      52 -61.1174      53 -61.1917      54 -61.1206      55 -61.0384
      56 -61.2913      57 -61.1334
```

| Site | Energy at the core (eV) | Below the element's mean (eV) | Madelung potential of the Bader charges (V) | Of the nominal charges (V) |
| --- | --- | --- | --- | --- |
| Zr1 | -115.581 | -0.04 | -14.96 | -17.23 |
| Zr2 | -115.634 | +0.01 | -11.95 | +0.97 |
| Zr3 | -115.611 | -0.01 | -11.87 | +4.83 |
| Zr4 | -115.584 | -0.04 | -15.02 | -15.40 |
| Zr5 | -115.713 | +0.09 | -11.61 | +40.09 |
| Se1 | -62.037 | -0.15 | +11.11 | +21.09 |
| Se2 | -62.342 | +0.16 | +13.17 | +17.20 |
| Se3 | -62.026 | -0.16 | +11.10 | +8.82 |
| Se4 | -62.333 | +0.15 | +13.14 | +21.36 |
| Xe1 | -61.210 | +0.09 | -1.01 | -7.45 |
| Xe2 | -60.953 | -0.17 | -1.66 | -36.52 |
| Xe3 | -61.086 | -0.04 | -1.32 | -19.28 |
| Xe4 | -61.233 | +0.11 | -0.73 | +8.32 |
| Xe5 | -61.106 | -0.02 | -1.19 | +2.72 |
| Xe6 | -61.017 | -0.11 | -1.60 | -29.11 |
| Xe7 | -61.117 | -0.01 | -1.32 | -24.35 |
| Xe8 | -61.192 | +0.07 | -0.88 | -8.22 |
| Xe9 | -61.121 | 0.00 | -1.07 | -34.08 |
| Xe10 | -61.038 | -0.09 | -1.42 | -21.89 |
| Xe11 | -61.291 | +0.17 | -0.92 | -6.05 |
| Xe12 | -61.133 | +0.01 | -1.23 | -17.28 |
| N1 | -129.843 | +1.12 | +4.68 | -6.77 |
| N2 | -128.695 | -0.03 | -0.19 | -35.09 |
| N3 | -128.548 | -0.17 | -0.56 | -41.55 |
| N4 | -128.461 | -0.26 | -1.48 | -58.57 |
| N5 | -128.475 | -0.25 | -1.17 | -28.17 |
| N6 | -128.534 | -0.19 | -1.74 | -27.24 |
| N7 | -128.420 | -0.30 | -0.85 | -44.25 |
| N8 | -129.821 | +1.10 | +4.44 | -16.00 |
| N9 | -128.471 | -0.25 | -1.10 | -51.56 |
| N10 | -128.553 | -0.17 | -0.67 | -10.15 |
| N11 | -128.612 | -0.11 | -0.94 | -27.87 |
| N12 | -128.452 | -0.27 | -0.38 | +4.56 |
| N13 | -128.448 | -0.28 | -1.66 | -11.31 |
| N14 | -128.470 | -0.25 | -1.43 | -51.43 |
| N15 | -128.545 | -0.18 | -1.49 | -20.05 |
| N16 | -128.613 | -0.11 | -1.27 | -22.38 |
| N17 | -128.420 | -0.30 | -1.78 | -31.40 |
| N18 | -128.533 | -0.19 | -0.89 | -14.58 |
| N19 | -128.475 | -0.25 | -1.49 | -28.69 |
| N20 | -129.640 | +0.92 | -1.63 | -37.82 |
| N21 | -128.687 | -0.04 | -1.35 | -30.99 |
| N22 | -128.532 | -0.19 | – | -44.61 |
| N23 | -128.456 | -0.27 | -1.08 | -51.95 |
| N24 | -129.653 | +0.93 | -1.64 | -18.21 |
| Cl1 | -154.293 | +0.21 | +9.80 | +42.74 |
| Cl2 | -154.265 | +0.18 | +9.85 | +48.26 |
| Cl3 | -153.689 | -0.39 | +6.33 | +14.00 |
| Cl4 | -153.572 | -0.51 | +6.20 | +4.99 |
| Cl5 | -153.579 | -0.50 | +6.17 | +3.61 |
| Cl6 | -153.597 | -0.48 | +6.42 | -9.92 |
| Cl7 | -153.632 | -0.45 | +6.38 | -6.33 |
| Cl8 | -154.503 | +0.42 | +9.34 | +24.07 |
| Cl9 | -154.821 | +0.74 | +9.70 | +11.75 |
| Cl10 | -154.519 | +0.44 | +9.33 | +10.39 |
| Cl11 | -153.675 | -0.41 | +6.32 | +11.86 |
| Cl12 | -154.831 | +0.75 | +9.81 | +35.93 |

The Madelung potentials are Ewald sums over point charges at the other nuclei. A higher one binds electrons more tightly, but it leaves out the atom's own charge and the shapes of its neighbours, so it need not follow small shifts. Their energy, E = ½ Σ qV, is -2.22 eV per atom with the Bader charges and 12.99 with the nominal ones.

## Optical properties of Zr5Se4Xe12N24Cl12 in polymorph S11

It is one ordered structure, in space group P1.

#### Set-up

The cell has 57 atoms, and these vectors in Å, which fix the axes x, y and z and all fractional coordinates: a₁ = (10.4893, -0.0022, 0.0123); a₂ = (0.9897, 13.1638, -0.0073); a₃ = (3.7356, 2.7710, 13.0624). The ground state is that of r²SCAN+rVV10 in VASP, at 600 eV on a 2×2×2 mesh, with 384 valence electrons.

```
       N       E                     dE             d eps       ncg     rms          rms(c)
DAV:   1    -0.784972345284E+03   -0.78497E+03   -0.12431E+01  4650   0.124E+01    0.393E+00
DAV:   2    -0.784653400653E+03    0.31894E+00   -0.81099E-01  5430   0.284E+00    0.235E+00
DAV:   3    -0.784651776739E+03    0.16239E-02   -0.17512E-01  5610   0.104E+00    0.126E+00
DAV:   4    -0.784649956323E+03    0.18204E-02   -0.35501E-02  5970   0.510E-01    0.288E-01
DAV:   5    -0.784649415129E+03    0.54119E-03   -0.88164E-03  5745   0.219E-01    0.136E-01
DAV:   6    -0.784649092862E+03    0.32227E-03   -0.12392E-03  5700   0.943E-02    0.788E-02
DAV:   7    -0.784648707132E+03    0.38573E-03   -0.39971E-04  5460   0.755E-02    0.189E-02
DAV:   8    -0.784648645255E+03    0.61877E-04   -0.33100E-04  5025   0.378E-02    0.209E-02
DAV:   9    -0.784648612525E+03    0.32730E-04   -0.81191E-05  4605   0.277E-02    0.941E-03
DAV:  10    -0.784648582248E+03    0.30277E-04   -0.40499E-05  3840   0.297E-02    0.638E-03
DAV:  11    -0.784648586631E+03   -0.43824E-05   -0.70153E-05  3735   0.177E-02
   1 F= -.78464859E+03 E0= -.78464859E+03  d E =-.153831E-34
```

Its density was then held while many empty bands were found on other meshes. ε₂ is the sum of the squared dipoles of all the vertical transitions at each energy, integrated by tetrahedra, and ε₁ follows from it by the Kramers–Kronig relation. This treats electrons and holes as independent, so it has no excitons, no local fields and no transitions that need a phonon. These are the optical run's main settings.

```
ENCUT = 600
NBANDS = 681
ISMEAR = -5
SIGMA = 0.03
METAGGA = R2SCAN
LUSE_VDW = True
BPARAM = 11.95
CPARAM = 0.0093
ICHARG = 11
LOPTICS = True
OMEGAMAX = 120
NEDOS = 12001
CSHIFT = 1e-06
```

#### Convergence

On the 2×2×2 mesh VASP's real part begins with the static tensor:

```
  frequency dependent      REAL DIELECTRIC FUNCTION (independent particle, no local field effects) density-density
     E(ev)        X           Y           Z          XY          YZ          ZX
    0.000000    3.261184    3.050991    2.999363    0.105377   -0.051610    0.012762
```

On the 3×2×2 mesh VASP's real part begins with the static tensor:

```
  frequency dependent      REAL DIELECTRIC FUNCTION (independent particle, no local field effects) density-density
     E(ev)        X           Y           Z          XY          YZ          ZX
    0.000000    3.332960    3.106670    3.051355    0.107790   -0.067092    0.021699
```

| Mesh | Distinct points | Bands | Complete to (eV) | Least direct gap (eV) | ε₁(0) along x | Along y | Along z | Mean |
| --- | --- | --- | --- | --- | --- | --- | --- | --- |
| 2×2×2 | 8 | 720 | 25.26 | 2.136 | 3.261 | 3.051 | 2.999 | 3.104 |
| 3×2×2 | 8 | 720 | 25.24 | 2.176 | 3.333 | 3.107 | 3.051 | 3.164 |

A run is complete up to its top band's lowest level, measured from the valence top. VASP rounds the number of bands up to suit its processors, so two meshes can have unlike numbers. The finer mesh is the one used from here on. As a check, the static limit was also summed directly from the dipoles at the mesh's points, as ε = 1 + (8π e²/V) Σ w r²/ΔE, where r² is the squared dipole as a mean over x, y and z, with e² = 14.400 eV Å, V = 1803.32 Å³ and w each point's weight with its spins. That gives 3.092, against 3.164 from VASP. Up to 23 eV, where both runs are complete, this sum is 3.044 on the coarser mesh and 3.043 on the finer. The table shows how this sum and the oscillator strengths build up with the transitions' energy.

| Up to (eV) | ε₁(0) so far | Electrons' worth of strength |
| --- | --- | --- |
| 3 | 1.117 | 1.11 |
| 4 | 1.283 | 3.83 |
| 5 | 1.468 | 8.83 |
| 6 | 1.635 | 15.46 |
| 7 | 1.783 | 23.56 |
| 8 | 1.891 | 31.54 |
| 9 | 2.001 | 41.89 |
| 10 | 2.179 | 63.09 |
| 12 | 2.574 | 123.71 |
| 14 | 2.806 | 173.91 |
| 16 | 2.916 | 205.96 |
| 18 | 2.975 | 228.09 |
| 20 | 3.011 | 245.05 |
| 22 | 3.035 | 258.50 |
| 24 | 3.050 | 269.06 |
| 26 | 3.062 | 278.44 |
| 28 | 3.069 | 285.61 |
| 30 | 3.074 | 290.38 |
| all | 3.092 | 318.06 |

A complete set of bands would give about the cell's 384 electrons, so 66 are missing, all in transitions above 25.24 eV. One electron's strength at the energy ΔE adds (4π e² ħ²/mV)/ΔE² = 0.76 eV²/ΔE² to the static permittivity. So the permittivity here is too low, by at most 66 × 0.76/25.24² = 0.08, and by less as far as those transitions lie higher.

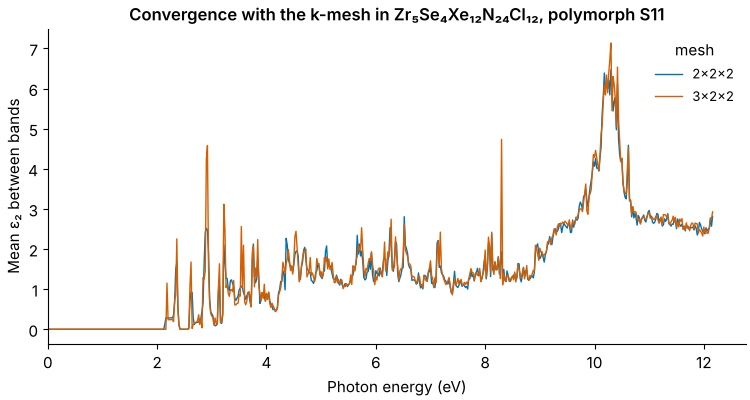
The mean ε₂ of transitions between bands on each k-mesh, as calculated, with no shift and no further smoothing.

#### The gap

The band edges were sought on the finer mesh and in a further run at the held density, at Γ and at the band edges' own points. These are VASP's levels in eV round the gap, where the edges and the least direct gap lie.

```
 k-point     1 :       0.3333    0.0000    0.0000
  band No.  band energies     occupation
    191      -1.7820      2.00000
    192      -1.6386      2.00000
    193       0.5372      0.00000
    194       0.9808      0.00000
```

So r²SCAN+rVV10 has the valence top at (0.333, 0, 0) and the conduction bottom at (0.333, 0, 0), and its gap is 0.5372 − (-1.6386) = 2.176 eV. The least direct gap is 2.176 eV, at (0.333, 0, 0).

A semilocal functional tends to make gaps too narrow, so the levels were calculated again in the hybrid HSE06. A gap needs fewer k-points than a spectrum does. It was run at 500 eV on a 2×1×1 mesh, with the band edges' own points added at no weight where the mesh lacks them. r²SCAN was run first with the same settings and no rVV10, to give the starting orbitals and a gap to compare with.

```
 k-point     2 :       0.5000    0.0000    0.0000
  band No.  band energies     occupation
    191      -1.7891      2.00000
    192      -1.6183      2.00000
    193       0.5229      0.00000
    194       1.0414      0.00000
```

Its gap is 0.5229 − (-1.6183) = 2.141 eV, and its least direct gap among these few points 2.141 eV. The hybrid then took these settings and cycles.

```
ENCUT = 500
NBANDS = 224
GGA = PE
LHFCALC = True
HFSCREEN = 0.20787
PRECFOCK = Fast
```

```
       N       E                     dE             d eps       ncg     rms          rms(c)
DAV:   1    -0.391381674250E+03   -0.39138E+03   -0.13165E+01  1696   0.986E+00    0.745E+00
DAV:   2    -0.391472574628E+03   -0.90900E-01   -0.31716E-01  1760   0.167E+00    0.607E+00
DAV:   3    -0.391473675299E+03   -0.11007E-02   -0.37031E-02  1872   0.551E-01    0.466E+00
DAV:   4    -0.391476865398E+03   -0.31901E-02   -0.15326E-02  1760   0.284E-01    0.352E+00
DAV:   5    -0.391480649041E+03   -0.37836E-02   -0.48960E-03  1408   0.178E-01    0.264E+00
DAV:   6    -0.391483407179E+03   -0.27581E-02   -0.24863E-03  1136   0.136E-01    0.198E+00
DAV:   7    -0.391485773997E+03   -0.23668E-02   -0.16380E-03  1008   0.121E-01    0.148E+00
DAV:   8    -0.391487442906E+03   -0.16689E-02   -0.11621E-03  1008   0.119E-01    0.111E+00
DAV:   9    -0.391488618612E+03   -0.11757E-02   -0.89340E-04   960   0.105E-01    0.835E-01
DAV:  10    -0.391489418917E+03   -0.80030E-03   -0.61006E-04   864   0.939E-02    0.628E-01
DAV:  11    -0.391489888484E+03   -0.46957E-03   -0.37798E-04   864   0.761E-02
   1 F= -.39148989E+03 E0= -.39148989E+03  d E =-.803228E-47
```

These are its levels at every point that was run.

```
 k-point     1 :       0.0000    0.0000    0.0000
  band No.  band energies     occupation
    191      -2.0776      2.00000
    192      -2.0206      2.00000
    193       0.8611      0.00000
    194       1.2062      0.00000
 k-point     2 :       0.5000    0.0000    0.0000
  band No.  band energies     occupation
    191      -2.1649      2.00000
    192      -1.9620      2.00000
    193       0.7462      0.00000
    194       1.3262      0.00000
 k-point     3 :       0.3333    0.0000    0.0000
  band No.  band energies     occupation
    191      -2.1378      2.00000
    192      -1.9746      2.00000
    193       0.7744      0.00000
    194       1.2763      0.00000
```

The valence top lies at (0.5, 0, 0) and the conduction bottom at (0.5, 0, 0), so the gap is 0.7462 − (-1.9620) = 2.708 eV. Among these points the least direct gap is 2.708 eV, at (0.5, 0, 0). At the same settings the hybrid thus changes the gap by +0.567 eV. Those settings, with no rVV10, a lower cutoff and fewer points, take the gap from r²SCAN+rVV10's 2.176 to 2.141 eV, which no error bar here covers. Against the gap of the spectrum's own bands, HSE06's lies 2.7082 − 2.1758 = 0.5324 eV higher. Moving all their empty levels up by that puts their least direct gap at 2.176 + 0.532 = 2.71 eV.

For an error bar both were run again on a 1×1×1 mesh. First r²SCAN, then HSE06:

```
 k-point     2 :       0.3333    0.0000    0.0000
  band No.  band energies     occupation
    191      -1.7737      2.00000
    192      -1.6325      2.00000
    193       0.5471      0.00000
    194       0.9928      0.00000
```

```
 k-point     2 :       0.3333    0.0000    0.0000
  band No.  band energies     occupation
    191      -2.1400      2.00000
    192      -1.9748      2.00000
    193       0.7649      0.00000
    194       1.2749      0.00000
```

Here the gaps are 0.5471 − (-1.6325) = 2.180 eV and 0.7649 − (-1.9748) = 2.740 eV, so the hybrid's change is +0.560 eV. HSE06's gaps on the two meshes differ by |2.7082 − 2.7397| = 0.0315 eV.

Heavy atoms' orbitals make up part of the band edges, so r²SCAN was also run with spinors and spin–orbit coupling, self-consistently on a 1×1×1 mesh with the band edges' own points added. Without the coupling it gave edges that are already printed above. These are the edges with it, where each level holds one electron.

```
 k-point     2 :       0.3333    0.0000    0.0000
  band No.  band energies     occupation
    381      -1.7668      1.00000
    382      -1.7545      1.00000
    383      -1.5945      1.00000
    384      -1.5906      1.00000
    385       0.5498      0.00000
    386       0.5509      0.00000
    387       0.9953      0.00000
    388       0.9964      0.00000
```

The gap goes from 0.5471 − (-1.6325) = 2.180 eV to 0.5498 − (-1.5906) = 2.140 eV, a change of -0.039 eV. Added to HSE06's gap, that gives 2.67 eV. The spectrum below leaves the coupling out.

#### Which transitions are allowed

A transition's oscillator strength along an axis is f = ΔE |r|² / (ħ²/2m), with r the dipole between its two states, read from VASP's file WAVEDER. It is added up over degenerate levels, for one spin. ħ²/2m is 3.810 eV Å². Here and below, physical constants are CODATA's. V1 is the highest filled band and C1 the lowest empty one. Here a transition counts as allowed if f reaches 0.05 along some axis, as forbidden if it stays under 0.001, and as weak in between. These are the lowest at the points of the further run, among those from at most the 11 highest filled bands to at most the 7 lowest empty ones, with r²SCAN+rVV10's own energies.

At (0.333, 0, 0):

| ΔE (eV) | From | To | r² along x, y, z (Å²) | f along x | f along y | f along z | Kind |
| --- | --- | --- | --- | --- | --- | --- | --- |
| 2.176 | V1 (Se p 75%) | C1 (Zr d 73% and Se p 11%) | 0.0041, 0.0707, 0.1492 | 0.0023 | 0.0404 | 0.0852 | allowed |
| 2.319 | V2 (Se p 67%, Cl p 17% and Zr d 11%) | C1 (Zr d 73% and Se p 11%) | 0.0187, 0.0368, 0.0297 | 0.0114 | 0.0224 | 0.0181 | weak |
| 2.353 | V3 (Se p 71% and Cl p 12%) | C1 (Zr d 73% and Se p 11%) | 0.0590, 0.0975, 0.1110 | 0.0364 | 0.0602 | 0.0685 | allowed |
| 2.619 | V1 (Se p 75%) | C2 (Zr d 85%) | 0.1691, 0.0412, 0.0106 | 0.1163 | 0.0283 | 0.0073 | allowed |
| 2.763 | V2 (Se p 67%, Cl p 17% and Zr d 11%) | C2 (Zr d 85%) | 0.0936, 0.0001, 0.0002 | 0.0679 | 0.0001 | 0.0001 | allowed |
| 2.796 | V3 (Se p 71% and Cl p 12%) | C2 (Zr d 85%) | 0.0766, 0.0009, 0.0074 | 0.0563 | 0.0006 | 0.0054 | allowed |
| 2.797 | V4 (Se p 46%, Cl p 23% and Xe p 21%) | C1 (Zr d 73% and Se p 11%) | 0.0088, 0.0009, 0.0014 | 0.0065 | 0.0007 | 0.0010 | weak |
| 2.845 | V5 (Se p 57%, Zr d 13%, Cl p 11% and Xe p 11%) | C1 (Zr d 73% and Se p 11%) | 0.5571, 0.0214, 0.0059 | 0.4160 | 0.0160 | 0.0044 | allowed |
| 2.872 | V6 (Se p 37%, Cl p 34% and Xe p 20%) | C1 (Zr d 73% and Se p 11%) | 0.0336, 0.0047, 0.0005 | 0.0254 | 0.0035 | 0.0004 | weak |
| 2.882 | V1 (Se p 75%) | C3 (Zr d 80%) | 0.0211, 0.0179, 0.0001 | 0.0160 | 0.0135 | 0.0001 | weak |
| 2.907 | V7 (Se p 55%, Cl p 15%, Zr d 13% and Xe p 10%) | C1 (Zr d 73% and Se p 11%) | 0.6825, 0.0358, 0.0085 | 0.5209 | 0.0273 | 0.0065 | allowed |
| 3.025 | V2 (Se p 67%, Cl p 17% and Zr d 11%) | C3 (Zr d 80%) | 0.0010, 0.0002, 0.0069 | 0.0008 | 0.0001 | 0.0055 | weak |

At Γ:

| ΔE (eV) | From | To | r² along x, y, z (Å²) | f along x | f along y | f along z | Kind |
| --- | --- | --- | --- | --- | --- | --- | --- |
| 2.304 | V1 (Se p 74%) | C1 (Zr d 75% and Se p 11%) | 0.0880, 0.0271, 0.1181 | 0.0532 | 0.0164 | 0.0714 | allowed |
| 2.359 | V2 (Se p 75% and Cl p 11%) | C1 (Zr d 75% and Se p 11%) | 0.1379, 0.1702, 0.1819 | 0.0854 | 0.1054 | 0.1127 | allowed |
| 2.394 | V3 (Se p 64%, Cl p 19% and Zr d 12%) | C1 (Zr d 75% and Se p 11%) | 0.0002, 0.0016, 0.0041 | 0.0001 | 0.0010 | 0.0026 | weak |
| 2.596 | V1 (Se p 74%) | C2 (Zr d 86%) | 0.1733, 0.0407, 0.0055 | 0.1181 | 0.0277 | 0.0038 | allowed |
| 2.651 | V2 (Se p 75% and Cl p 11%) | C2 (Zr d 86%) | 0.0932, 0.0065, 0.0004 | 0.0648 | 0.0045 | 0.0003 | allowed |
| 2.686 | V3 (Se p 64%, Cl p 19% and Zr d 12%) | C2 (Zr d 86%) | 0.0102, 0.0006, 0.0010 | 0.0072 | 0.0004 | 0.0007 | weak |
| 2.894 | V4 (Se p 41%, Xe p 27% and Cl p 24%) | C1 (Zr d 75% and Se p 11%) | 0.0082, 0.0045, 0.0005 | 0.0062 | 0.0034 | 0.0004 | weak |
| 2.920 | V5 (Se p 44%, Cl p 26% and Xe p 18%) | C1 (Zr d 75% and Se p 11%) | 0.0053, 0.0039, 0.0006 | 0.0041 | 0.0030 | 0.0005 | weak |
| 2.945 | V6 (Se p 60% and Zr d 13%) | C1 (Zr d 75% and Se p 11%) | 1.0947, 0.0482, 0.0117 | 0.8463 | 0.0372 | 0.0090 | allowed |
| 3.040 | V7 (Se p 46%, Cl p 21%, Xe p 15% and Zr d 14%) | C1 (Zr d 75% and Se p 11%) | 0.0182, 0.0000, 0.0004 | 0.0146 | 0.0000 | 0.0003 | weak |
| 3.103 | V1 (Se p 74%) | C3 (Zr d 80%) | 0.0004, 0.0192, 0.0040 | 0.0003 | 0.0157 | 0.0032 | weak |
| 3.143 | V1 (Se p 74%) | C4 (Zr d 76% and Se p 12%) | 0.0267, 0.0555, 0.0337 | 0.0221 | 0.0458 | 0.0278 | weak |

The lowest transition, at (0.333, 0, 0), goes from Se p 75% to Zr d 73% and Se p 11%. It is allowed, with f = 0.085 along z.

#### The spectrum

These are rows of VASP's imaginary part, every 0.1 eV and then every 0.5, on the 3×2×2 mesh, from just under the gap, before any shift.

```
  frequency dependent IMAGINARY DIELECTRIC FUNCTION (independent particle, no local field effects) density-density
     E(ev)      X         Y         Z        XY        YZ        ZX
    1.900000    0.000000    0.000000    0.000000    0.000000    0.000000    0.000000
    2.000000    0.000000    0.000000    0.000000    0.000000    0.000000    0.000000
    2.100000    0.000000    0.000000    0.000000    0.000000    0.000000    0.000000
    2.200000    0.112914    0.180172    0.423166   -0.020482   -0.272612    0.064929
    2.300000    0.230485    0.120754    0.376611   -0.099087   -0.209167    0.217368
    2.400000    0.000000    0.000000    0.000000    0.000000    0.000000    0.000000
    2.500000    0.000000    0.000000    0.000000    0.000000    0.000000    0.000000
    2.600000    3.162248    0.847666    0.142876    1.629714    0.344238    0.663431
    2.700000    0.468568    0.026371    0.015251   -0.047800    0.006223    0.000077
    2.800000    1.034298    0.053414    0.093948    0.071989    0.045340   -0.109801
    2.900000    4.136178    0.248508    0.052837    0.900028    0.089659    0.409165
    3.000000    0.880961    0.091528    0.018724    0.220601    0.011706    0.100001
    3.100000    0.239511    0.069837    0.128859    0.007299   -0.039456    0.001954
    3.200000    0.989823    0.067074    0.081746    0.199905    0.006648    0.088234
    3.300000    1.945200    0.236923    0.653994    0.142390   -0.170443    0.413971
    3.400000    2.422733    1.552467    0.959612    1.612032   -1.159321   -1.195343
    3.500000    0.932173    0.663343    0.409673    0.298561   -0.239670   -0.334540
    3.600000    0.896848    0.446252    0.700390   -0.358488   -0.190013    0.508898
    3.700000    0.806691    0.506131    0.757137   -0.232702   -0.230434    0.404897
    3.800000    1.041607    3.162437    1.388209    0.529160   -1.064896   -0.119695
    3.900000    0.561216    0.857087    0.594838   -0.018371   -0.111571    0.184120
    4.000000    0.580891    1.237729    0.624034   -0.140853    0.115746    0.008863
    4.100000    0.513328    0.860747    0.830125   -0.098624    0.071087   -0.161433
    4.200000    0.506856    1.031230    0.293275    0.162396    0.108623    0.087185
    4.300000    0.843477    2.149295    1.755459   -0.326122    0.846129   -0.503808
    4.400000    3.758951    2.514666    1.285954    1.364542    0.019998   -0.867394
    4.500000    1.488560    1.252594    1.229037   -0.308952    0.325575   -0.476589
    4.600000    0.985810    0.930457    1.267102    0.069543    0.347284    0.088492
    4.700000    2.548199    1.098640    1.997358    0.349357    0.161311   -0.240255
    4.800000    2.483469    1.048265    1.396123    0.638970    0.013959    0.115141
    4.900000    1.857557    0.921031    1.102268   -0.087133   -0.065938   -0.003454
    5.000000    1.519829    1.140275    1.256726   -0.014368   -0.215470    0.184659
    5.100000    2.814952    1.654493    1.268311   -0.142557    0.310152    0.323942
    5.200000    2.511069    1.838459    0.929439    0.317750   -0.028019   -0.142602
    5.300000    1.259184    1.093354    1.152450   -0.003636    0.130662    0.110502
    5.400000    0.977516    0.966265    1.101055    0.043194    0.103146   -0.029505
    5.500000    1.246321    0.794435    1.178816   -0.018047   -0.042509    0.057606
    5.600000    1.573288    1.424101    1.088007   -0.719349   -0.592656    0.568064
    5.700000    1.659455    1.813639    1.973863   -0.046989   -0.724527    0.616757
    5.800000    1.001242    1.374020    1.148515    0.031233   -0.102817   -0.006777
    5.900000    1.331724    1.460186    1.965042    0.358979   -0.642800   -0.139530
    6.000000    1.223785    1.197755    1.427475    0.258119   -0.168213   -0.074308
    6.100000    1.157205    1.284130    1.227387   -0.065229    0.599997   -0.056943
    6.200000    0.962134    1.266060    1.043231   -0.003065    0.189457    0.057417
    6.300000    0.845755    1.785718    1.228640   -0.310646    0.149308    0.010381
    6.400000    1.611440    1.979022    1.517883   -0.018677   -0.092814   -0.034673
    6.500000    1.187362    2.031863    1.308060   -0.339755    0.020597   -0.199310
    6.600000    1.189711    1.627425    1.776922    0.034386    0.028624   -0.265102
    6.700000    0.912089    1.902748    1.319193    0.010065    0.270069   -0.108995
    6.800000    0.973433    1.614478    1.593280   -0.205834    0.097221   -0.347995
    6.900000    1.056859    1.060321    1.117272   -0.039488   -0.203683   -0.010875
    7.000000    1.490505    1.451295    2.635480   -0.354794   -0.593467    0.336909
    7.100000    0.998488    1.206275    1.337193    0.036222   -0.157098   -0.265343
    7.200000    1.475580    1.336596    1.797877    0.007787   -0.521407    0.164496
    7.300000    1.095120    0.905564    1.257658    0.072368   -0.321391    0.029741
    7.400000    0.793326    0.707254    1.100979    0.033512    0.076263    0.051748
    7.500000    1.512902    1.454412    1.253174    0.621769    0.073693    0.033600
    7.600000    1.240073    0.977061    1.123754    0.152925   -0.036177    0.025793
    7.700000    1.340505    0.841667    1.173855   -0.024034    0.039892    0.061771
    7.800000    1.247995    0.963750    1.255621    0.023943    0.333072   -0.076609
    7.900000    2.001668    1.243259    1.929844    0.077740    0.077201   -0.520691
    8.000000    4.792218    1.460191    1.680271    0.811645    0.426705    0.947749
    8.100000    0.820320    1.236679    1.189675   -0.046203    0.253806   -0.078621
    8.200000    1.512305    1.537652    1.831691    0.120030    0.451136   -0.615375
    8.300000   12.569547    2.703298    9.931196   -4.333309   -3.515513   10.029404
    8.400000    1.001056    1.512669    1.422894    0.089897    0.276663   -0.189082
    8.500000    0.864105    1.746987    1.631819   -0.205098    0.780440   -0.071183
    8.600000    0.958952    1.937492    2.031485   -0.289640    0.827943   -0.368608
    8.700000    1.166177    1.604092    1.556453   -0.034740    0.290234    0.000999
    8.800000    1.071388    1.182344    1.238648   -0.113915    0.070211   -0.107417
    8.900000    1.134561    1.287467    1.230860   -0.123154    0.031697   -0.012427
    9.000000    1.903467    2.246304    1.942393    0.046515   -0.007776    0.121110
    9.100000    1.567220    2.193978    1.675921    0.010374    0.133746    0.029081
    9.200000    1.791774    2.435215    2.007595   -0.077389   -0.009405    0.179409
    9.300000    2.090913    2.326402    2.131900    0.092715   -0.134752   -0.041274
    9.400000    2.391885    2.620514    2.636981    0.127527   -0.035620   -0.080175
    9.500000    2.701949    2.682725    2.634830    0.098641   -0.051529   -0.076517
    9.600000    2.446702    2.815453    2.795727   -0.388249    0.255239   -0.255440
    9.700000    2.641184    3.099209    2.983396   -0.135375    0.067967    0.035009
    9.800000    3.061678    3.328986    3.313243    0.434633   -0.227069   -0.264162
    9.900000    3.576907    3.311992    3.744389    0.201035   -0.244992    0.281599
   10.000000    3.953193    4.039641    3.890520    0.825160   -0.426933   -0.385732
   10.100000    3.593551    4.548222    4.905611   -0.559653    0.687271   -0.508442
   10.200000    3.635945    4.786335    5.411032    0.511930    0.390845    0.439146
   10.300000    6.610175   12.208352    6.564524    0.143584    0.750719   -1.773787
   10.400000    4.968506    5.539471    5.469514    1.105584   -0.290978   -0.900805
   10.500000    3.557449    5.735090    4.462390    0.243835    0.487704    0.395837
   10.600000    3.158948    4.507919    3.386498    0.667343    0.737876    0.039267
   10.700000    3.067686    3.075341    2.981468    0.242166    0.094502   -0.173134
   10.800000    2.581392    2.398257    2.801301   -0.034346    0.267599   -0.164471
   10.900000    3.002442    2.626366    2.899922   -0.095270   -0.050324   -0.046333
   11.000000    3.071887    2.797660    2.658186    0.242199   -0.082295   -0.142957
   11.100000    2.904849    2.667971    2.500357    0.033689    0.131894   -0.118064
   11.200000    2.735975    2.520990    2.540136    0.100215    0.085057   -0.011109
   11.300000    3.243767    2.971899    2.988723    0.108025    0.135110   -0.200589
   11.400000    2.770434    2.505895    2.753125    0.044374   -0.058505   -0.244037
   11.500000    2.600059    2.297099    2.442973   -0.129315   -0.007709   -0.201891
   11.600000    2.656518    2.834545    3.101400    0.118150   -0.212112   -0.083440
   11.700000    2.569787    2.515115    2.406827    0.327680    0.052801   -0.025573
   11.800000    2.595427    2.672145    2.517111    0.194763    0.018196    0.027975
   11.900000    2.166644    2.288169    2.432389   -0.029749   -0.050291    0.159432
   12.000000    2.949305    2.556756    2.616769    0.198680   -0.043371    0.055229
   12.100000    2.741455    2.518958    2.590071    0.007340   -0.149648    0.014327
   12.500000    6.684285    3.301763    3.059062   -1.113972   -0.467970    0.178815
   13.000000    1.912533    1.992501    1.856644   -0.075054   -0.009673   -0.006851
   13.500000    1.641728    1.655376    1.535235    0.017207    0.013739   -0.063309
   14.000000    1.889788    1.705883    1.634240   -0.048587   -0.035627    0.053037
   14.500000    1.531280    1.507857    1.471001   -0.075596   -0.022897    0.026343
   15.000000    1.356820    1.364700    1.220915   -0.008723    0.045384   -0.007104
   15.500000    1.234140    1.116876    1.239318   -0.001915   -0.048358   -0.051020
   16.000000    0.850065    0.924340    0.859652    0.025078   -0.031036    0.001517
   16.500000    0.868650    0.848602    0.851877    0.013350   -0.021381   -0.036235
   17.000000    0.756061    0.820032    0.842277   -0.000360   -0.044673    0.015106
   17.500000    0.720796    0.769304    0.714361   -0.029241   -0.029745    0.017565
   18.000000    0.659553    0.660595    0.759724   -0.006328   -0.021011    0.015626
   18.500000    0.561296    0.526056    0.583044   -0.003151   -0.006334    0.011010
   19.000000    0.552738    0.498431    0.579922   -0.005453   -0.022089    0.008506
   19.500000    0.505255    0.470102    0.476440    0.012249   -0.021426    0.013590
   20.000000    0.439718    0.467951    0.493189    0.023205   -0.010564    0.005082
   20.500000    0.419132    0.417188    0.455310   -0.001451   -0.008083    0.010887
   21.000000    0.407210    0.404814    0.395607    0.029009    0.003041    0.003611
   21.500000    0.346242    0.367693    0.325994    0.005974   -0.005720   -0.011526
   22.000000    0.308402    0.314331    0.343405    0.000095   -0.008245    0.004763
   22.500000    0.292641    0.279282    0.291491   -0.010351    0.007977    0.003170
   23.000000    0.268963    0.263174    0.269880   -0.008910    0.009790   -0.007608
   23.500000    0.267881    0.262147    0.239544    0.013278   -0.000205   -0.004438
   24.000000    0.256082    0.260169    0.244690    0.003644    0.006301   -0.005522
```

Every transition under 30 eV was moved up by the 0.532 eV that brings the gap to HSE06's, with its dipole kept, and ε₁ was found again. That takes the mean static permittivity from 3.16 to 3.01, with principal values from 2.87 to 3.19.

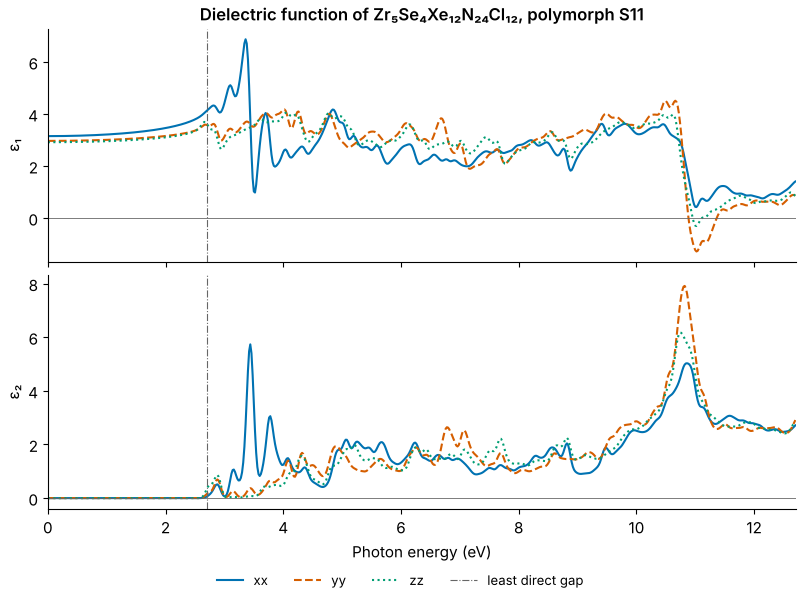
The real (top) and imaginary (bottom) diagonal parts of the dielectric tensor from independent transitions in r²SCAN+rVV10, moved up by 0.53 eV to HSE06's gap, smoothed by 0.05 eV.

The table gives the tensor that results, in the axes above, each value as a mean over 0.02 eV. The complex index is n + ik = √ε, the absorption coefficient is α = 4πk/λ, and the reflectance face on is |(√ε − 1)/(√ε + 1)|². In the table n, k and α are those of the mean of the tensor's diagonal, and R is the mean over its three principal polarisations.

| Energy (eV) | ε₁ xx | ε₁ yy | ε₁ zz | ε₁ xy | ε₁ xz | ε₁ yz | ε₂ xx | ε₂ yy | ε₂ zz | ε₂ xy | ε₂ xz | ε₂ yz | n | k | α (1/µm) | R (%) |
| --- | --- | --- | --- | --- | --- | --- | --- | --- | --- | --- | --- | --- | --- | --- | --- | --- |
| 0.0 | 3.15 | 2.97 | 2.92 | 0.09 | 0.02 | -0.05 | 0.00 | 0.00 | 0.00 | 0.00 | 0.00 | 0.00 | 1.735 | 0.000 | 0.00 | 7.2 |
| 0.5 | 3.17 | 2.98 | 2.93 | 0.09 | 0.02 | -0.06 | 0.00 | 0.00 | 0.00 | 0.00 | 0.00 | 0.00 | 1.739 | 0.000 | 0.00 | 7.3 |
| 1.0 | 3.21 | 3.01 | 2.95 | 0.10 | 0.02 | -0.06 | 0.00 | 0.00 | 0.00 | 0.00 | 0.00 | 0.00 | 1.749 | 0.000 | 0.00 | 7.4 |
| 1.5 | 3.30 | 3.06 | 3.01 | 0.11 | 0.02 | -0.07 | 0.00 | 0.00 | 0.00 | 0.00 | 0.00 | 0.00 | 1.767 | 0.000 | 0.00 | 7.7 |
| 1.8 | 3.39 | 3.11 | 3.06 | 0.12 | 0.03 | -0.09 | 0.00 | 0.00 | 0.00 | 0.00 | 0.00 | 0.00 | 1.785 | 0.000 | 0.00 | 7.9 |
| 1.9 | 3.42 | 3.13 | 3.08 | 0.13 | 0.03 | -0.09 | 0.00 | 0.00 | 0.00 | 0.00 | 0.00 | 0.00 | 1.792 | 0.000 | 0.00 | 8.0 |
| 2.0 | 3.46 | 3.15 | 3.10 | 0.13 | 0.03 | -0.10 | 0.00 | 0.00 | 0.00 | 0.00 | 0.00 | 0.00 | 1.800 | 0.000 | 0.00 | 8.2 |
| 2.1 | 3.51 | 3.18 | 3.13 | 0.14 | 0.03 | -0.11 | 0.00 | 0.00 | 0.00 | 0.00 | 0.00 | 0.00 | 1.809 | 0.000 | 0.00 | 8.3 |
| 2.2 | 3.56 | 3.21 | 3.16 | 0.15 | 0.04 | -0.12 | 0.00 | 0.00 | 0.00 | 0.00 | 0.00 | 0.00 | 1.820 | 0.000 | 0.00 | 8.4 |
| 2.3 | 3.62 | 3.25 | 3.21 | 0.16 | 0.04 | -0.14 | 0.00 | 0.00 | 0.00 | 0.00 | 0.00 | 0.00 | 1.833 | 0.000 | 0.00 | 8.6 |
| 2.4 | 3.70 | 3.29 | 3.26 | 0.17 | 0.05 | -0.17 | 0.00 | 0.00 | 0.00 | 0.00 | 0.00 | 0.00 | 1.848 | 0.000 | 0.00 | 8.9 |
| 2.5 | 3.79 | 3.36 | 3.34 | 0.19 | 0.05 | -0.21 | 0.00 | 0.00 | 0.00 | 0.00 | 0.00 | 0.00 | 1.869 | 0.000 | 0.00 | 9.2 |
| 2.6 | 3.91 | 3.46 | 3.49 | 0.21 | 0.06 | -0.30 | 0.00 | 0.00 | 0.00 | 0.00 | 0.00 | 0.00 | 1.903 | 0.000 | 0.00 | 9.6 |
| 2.7 | 4.16 | 3.87 | 4.25 | 0.27 | 0.04 | -0.82 | 0.00 | 0.00 | 0.00 | 0.00 | 0.00 | 0.00 | 2.023 | 0.000 | 0.00 | 11.3 |
| 2.8 | 4.31 | 3.58 | 3.37 | 0.33 | 0.01 | -0.25 | 0.19 | 0.14 | 0.39 | -0.07 | 0.17 | -0.23 | 1.939 | 0.062 | 1.77 | 10.2 |
| 2.9 | 3.70 | 2.69 | 2.35 | -0.08 | 0.46 | 0.75 | 1.07 | 1.65 | 2.02 | -0.37 | 0.43 | -1.82 | 1.764 | 0.447 | 13.15 | 12.6 |
| 3.0 | 4.39 | 3.18 | 2.88 | 0.38 | 0.13 | 0.32 | 0.00 | 0.00 | 0.00 | 0.00 | 0.00 | 0.00 | 1.866 | 0.000 | 0.00 | 9.0 |
| 3.1 | 5.73 | 3.62 | 3.16 | 0.89 | 0.36 | 0.26 | 0.02 | 0.01 | 0.00 | 0.01 | 0.00 | 0.00 | 2.042 | 0.002 | 0.08 | 11.3 |
| 3.2 | 4.50 | 3.25 | 3.20 | -0.03 | -0.04 | -0.03 | 0.35 | 0.02 | 0.00 | -0.06 | 0.02 | 0.00 | 1.911 | 0.033 | 1.06 | 9.7 |
| 3.3 | 5.52 | 3.53 | 3.35 | 0.53 | 0.16 | 0.00 | 0.77 | 0.01 | 0.03 | 0.00 | -0.04 | 0.01 | 2.034 | 0.066 | 2.21 | 11.4 |
| 3.4 | 8.39 | 3.90 | 3.49 | 1.26 | 0.59 | 0.03 | 3.70 | 0.23 | 0.04 | 0.82 | 0.34 | 0.08 | 2.311 | 0.287 | 9.89 | 15.2 |
| 3.5 | -0.65 | 3.42 | 3.52 | -0.96 | -0.46 | -0.28 | 1.53 | 0.12 | 0.03 | 0.36 | 0.17 | 0.03 | 1.460 | 0.191 | 6.79 | 18.1 |
| 3.6 | 2.93 | 3.82 | 3.82 | -0.33 | 0.03 | -0.36 | 0.51 | 0.07 | 0.11 | -0.03 | -0.04 | -0.03 | 1.877 | 0.061 | 2.22 | 9.3 |
| 3.7 | 3.64 | 3.85 | 3.29 | 0.98 | -0.78 | 0.10 | 0.39 | 0.06 | 0.07 | 0.04 | -0.03 | -0.04 | 1.895 | 0.045 | 1.70 | 9.4 |
| 3.8 | 0.98 | 3.65 | 3.71 | -0.67 | -0.23 | -0.16 | 2.22 | 0.45 | 0.54 | 0.03 | 0.78 | -0.06 | 1.698 | 0.315 | 12.13 | 11.6 |
| 3.9 | 2.12 | 4.08 | 3.76 | -0.03 | -0.59 | -0.31 | 1.63 | 0.76 | 0.52 | 0.79 | -0.49 | -0.52 | 1.841 | 0.263 | 10.41 | 10.0 |
| 4.0 | 2.59 | 4.25 | 3.94 | -0.32 | -0.07 | -0.13 | 0.96 | 0.63 | 0.34 | 0.21 | -0.33 | -0.24 | 1.904 | 0.169 | 6.84 | 10.1 |
| 4.1 | 1.58 | 3.56 | 4.08 | -1.15 | 1.24 | 0.02 | 1.43 | 1.89 | 1.02 | -0.63 | 0.26 | -0.77 | 1.799 | 0.402 | 16.71 | 11.9 |
| 4.2 | 2.56 | 3.86 | 3.99 | -0.07 | -0.05 | -0.09 | 1.20 | 0.52 | 1.05 | -0.16 | 0.79 | -0.20 | 1.879 | 0.246 | 10.46 | 10.2 |
| 4.3 | 2.59 | 3.84 | 2.97 | -0.21 | 0.07 | 0.77 | 0.92 | 2.16 | 1.98 | 0.63 | -0.47 | -1.40 | 1.830 | 0.461 | 20.10 | 12.5 |
| 4.4 | 1.94 | 3.04 | 2.44 | -0.46 | -0.47 | 0.75 | 1.04 | 0.83 | 1.17 | -0.17 | 0.00 | 0.28 | 1.604 | 0.315 | 14.05 | 6.9 |
| 4.5 | 2.70 | 3.22 | 3.16 | -0.28 | -0.25 | 0.51 | 0.68 | 1.44 | 0.77 | -0.18 | 0.11 | 0.02 | 1.761 | 0.273 | 12.45 | 8.5 |
| 4.6 | 2.92 | 3.08 | 3.28 | -0.10 | -0.27 | 0.48 | 0.46 | 0.83 | 0.52 | 0.01 | -0.05 | 0.02 | 1.767 | 0.171 | 7.99 | 8.0 |
| 4.7 | 3.44 | 3.67 | 3.70 | 0.01 | -0.26 | 0.55 | 0.37 | 0.57 | 0.41 | -0.05 | 0.01 | 0.08 | 1.902 | 0.118 | 5.61 | 9.8 |
| 4.8 | 4.08 | 4.34 | 4.08 | 0.09 | -0.32 | 0.26 | 0.70 | 1.39 | 1.24 | -0.18 | -0.29 | 0.52 | 2.058 | 0.269 | 13.11 | 12.7 |
| 4.9 | 4.21 | 3.47 | 3.86 | 0.20 | -0.16 | 0.06 | 2.11 | 1.87 | 1.07 | 0.81 | -0.44 | -0.09 | 2.006 | 0.420 | 20.84 | 13.0 |
| 5.0 | 3.89 | 2.90 | 3.76 | -0.34 | 0.17 | 0.15 | 1.55 | 1.45 | 1.48 | -0.04 | -0.51 | 0.55 | 1.915 | 0.390 | 19.77 | 11.6 |
| 5.1 | 2.47 | 2.47 | 3.02 | -0.01 | 0.14 | 0.04 | 2.41 | 1.40 | 1.83 | 0.22 | 0.36 | 0.09 | 1.717 | 0.547 | 28.28 | 10.6 |
| 5.2 | 3.63 | 2.88 | 3.30 | 0.11 | -0.05 | -0.27 | 1.96 | 1.15 | 2.41 | 0.33 | 0.02 | 0.43 | 1.874 | 0.491 | 25.90 | 12.0 |
| 5.3 | 3.02 | 3.10 | 2.76 | -0.06 | 0.15 | -0.27 | 1.87 | 0.95 | 1.39 | 0.06 | -0.08 | 0.02 | 1.766 | 0.398 | 21.37 | 9.7 |
| 5.4 | 2.75 | 3.16 | 2.83 | -0.39 | 0.26 | -0.23 | 1.58 | 0.92 | 1.29 | 0.20 | -0.24 | -0.24 | 1.746 | 0.362 | 19.80 | 9.3 |
| 5.5 | 2.35 | 3.21 | 2.88 | -0.26 | 0.02 | 0.09 | 1.80 | 1.18 | 1.59 | -0.12 | 0.10 | -0.24 | 1.734 | 0.440 | 24.50 | 9.8 |
| 5.6 | 3.12 | 3.23 | 2.82 | -0.20 | 0.05 | 0.16 | 1.99 | 1.48 | 1.79 | -0.03 | 0.31 | -0.28 | 1.814 | 0.483 | 27.41 | 11.1 |
| 5.7 | 2.35 | 2.90 | 2.76 | 0.04 | -0.09 | 0.00 | 2.22 | 1.25 | 1.01 | 0.11 | -0.28 | 0.08 | 1.692 | 0.442 | 25.53 | 9.4 |
| 5.8 | 2.13 | 3.01 | 3.08 | -0.14 | 0.01 | -0.14 | 1.39 | 1.18 | 1.10 | -0.14 | -0.03 | 0.16 | 1.694 | 0.362 | 21.26 | 8.5 |
| 5.9 | 2.32 | 3.19 | 2.94 | -0.19 | 0.23 | -0.10 | 1.33 | 1.11 | 1.20 | 0.18 | -0.35 | -0.07 | 1.715 | 0.354 | 21.16 | 8.8 |
| 6.0 | 2.63 | 3.35 | 3.22 | -0.09 | 0.22 | -0.35 | 1.39 | 0.93 | 1.04 | 0.02 | 0.06 | -0.06 | 1.780 | 0.314 | 19.09 | 9.1 |
| 6.1 | 2.74 | 3.82 | 3.67 | -0.33 | 0.48 | -0.46 | 1.50 | 1.41 | 0.97 | -0.48 | 0.34 | -0.49 | 1.878 | 0.344 | 21.29 | 10.5 |
| 6.2 | 3.00 | 3.50 | 3.50 | 0.32 | 0.13 | 0.13 | 2.20 | 1.68 | 1.91 | 0.02 | 0.42 | -0.82 | 1.896 | 0.509 | 31.97 | 12.6 |
| 6.3 | 1.70 | 2.47 | 2.66 | 0.10 | -0.47 | 0.60 | 1.93 | 1.75 | 1.73 | 0.41 | 0.29 | -0.44 | 1.609 | 0.561 | 35.81 | 10.7 |
| 6.4 | 2.29 | 3.12 | 3.23 | -0.19 | -0.29 | 0.30 | 1.64 | 1.63 | 1.80 | 0.54 | -0.02 | -0.37 | 1.763 | 0.480 | 31.11 | 10.7 |
| 6.5 | 2.27 | 2.57 | 2.52 | -0.17 | -0.06 | 0.33 | 1.35 | 1.33 | 1.30 | 0.16 | -0.14 | -0.25 | 1.619 | 0.410 | 26.98 | 8.1 |
| 6.6 | 2.33 | 3.46 | 2.77 | -0.33 | 0.06 | 0.75 | 1.77 | 1.22 | 1.56 | 0.11 | 0.06 | -0.20 | 1.744 | 0.435 | 29.09 | 10.2 |
| 6.7 | 1.86 | 3.98 | 2.59 | -0.27 | -0.32 | 0.53 | 1.98 | 2.06 | 1.67 | 0.12 | 0.52 | 0.50 | 1.760 | 0.540 | 36.64 | 11.5 |
| 6.8 | 2.39 | 2.90 | 3.13 | -0.63 | -0.25 | 0.03 | 2.30 | 2.90 | 1.81 | -0.30 | -0.18 | 0.56 | 1.797 | 0.650 | 44.79 | 13.0 |
| 6.9 | 2.42 | 2.34 | 2.62 | -0.07 | -0.16 | -0.23 | 1.66 | 2.85 | 1.90 | -0.74 | -0.31 | 0.69 | 1.691 | 0.631 | 44.14 | 11.7 |
| 7.0 | 2.00 | 3.25 | 3.12 | -0.30 | -0.24 | 0.32 | 1.43 | 1.74 | 1.36 | -0.23 | -0.16 | -0.04 | 1.727 | 0.437 | 31.04 | 9.5 |
| 7.1 | 1.95 | 1.95 | 2.54 | 0.16 | 0.01 | -0.38 | 1.20 | 2.58 | 1.83 | -0.23 | -0.05 | 0.36 | 1.580 | 0.590 | 42.49 | 10.2 |
| 7.2 | 1.99 | 1.99 | 2.36 | 0.02 | -0.13 | -0.25 | 0.93 | 1.58 | 1.40 | -0.13 | 0.00 | 0.16 | 1.517 | 0.431 | 31.42 | 7.1 |
| 7.3 | 2.39 | 2.11 | 2.85 | 0.01 | -0.11 | -0.33 | 0.87 | 1.59 | 1.32 | -0.28 | -0.15 | -0.03 | 1.613 | 0.390 | 28.89 | 7.8 |
| 7.4 | 2.55 | 2.18 | 3.27 | 0.05 | 0.04 | -0.29 | 0.88 | 1.21 | 1.35 | -0.12 | -0.05 | -0.09 | 1.669 | 0.343 | 25.72 | 7.9 |
| 7.5 | 2.61 | 2.61 | 3.18 | -0.02 | 0.26 | -0.38 | 1.18 | 1.22 | 2.00 | -0.27 | -0.09 | -0.11 | 1.726 | 0.425 | 32.31 | 9.3 |
| 7.6 | 2.64 | 2.57 | 3.01 | 0.02 | 0.09 | -0.26 | 0.86 | 1.05 | 1.49 | 0.00 | -0.15 | -0.09 | 1.688 | 0.335 | 25.84 | 8.0 |
| 7.7 | 2.51 | 2.40 | 2.46 | 0.04 | -0.12 | -0.17 | 1.12 | 2.05 | 2.59 | -0.26 | 0.39 | -1.16 | 1.670 | 0.575 | 44.91 | 10.7 |
| 7.8 | 2.64 | 2.10 | 2.04 | 0.34 | -0.21 | 0.45 | 1.05 | 1.04 | 1.40 | -0.09 | 0.12 | -0.33 | 1.550 | 0.375 | 29.63 | 7.4 |
| 7.9 | 2.46 | 2.26 | 2.33 | 0.08 | -0.12 | 0.58 | 0.91 | 0.87 | 1.32 | 0.00 | 0.09 | -0.23 | 1.568 | 0.330 | 26.40 | 6.8 |
| 8.0 | 2.81 | 2.70 | 2.57 | 0.28 | 0.01 | 0.38 | 1.12 | 0.91 | 1.32 | 0.21 | 0.03 | 0.03 | 1.675 | 0.333 | 27.00 | 7.8 |
| 8.1 | 2.83 | 2.68 | 2.57 | -0.04 | -0.06 | 0.32 | 1.22 | 1.06 | 1.29 | 0.15 | -0.06 | -0.23 | 1.678 | 0.354 | 29.03 | 8.2 |
| 8.2 | 2.99 | 2.88 | 2.91 | -0.06 | -0.22 | 0.36 | 1.31 | 0.90 | 1.25 | 0.09 | 0.12 | -0.01 | 1.743 | 0.331 | 27.49 | 8.7 |
| 8.3 | 2.68 | 2.99 | 2.82 | -0.08 | -0.15 | 0.44 | 1.74 | 1.07 | 1.43 | -0.05 | -0.14 | 0.13 | 1.732 | 0.408 | 34.34 | 9.2 |
| 8.4 | 2.93 | 2.97 | 2.96 | 0.06 | 0.05 | 0.18 | 1.53 | 1.21 | 1.31 | -0.14 | -0.18 | 0.05 | 1.761 | 0.383 | 32.57 | 9.4 |
| 8.5 | 3.22 | 3.36 | 3.19 | 0.04 | 0.46 | 0.49 | 1.66 | 1.27 | 1.34 | 0.30 | -0.15 | 0.02 | 1.846 | 0.386 | 33.23 | 10.6 |
| 8.6 | 2.48 | 3.21 | 3.33 | -0.21 | -0.16 | 0.39 | 2.20 | 2.16 | 2.27 | -0.09 | 0.41 | 0.41 | 1.836 | 0.603 | 52.52 | 12.7 |
| 8.7 | 2.43 | 3.06 | 2.94 | -0.12 | -0.28 | 0.21 | 1.27 | 1.41 | 1.78 | -0.19 | -0.26 | 0.18 | 1.731 | 0.430 | 37.88 | 9.3 |
| 8.8 | 3.41 | 2.99 | 3.51 | -0.59 | 1.26 | -0.30 | 1.37 | 1.17 | 1.91 | -0.17 | -0.22 | 0.25 | 1.861 | 0.399 | 35.63 | 11.1 |
| 8.9 | 1.88 | 3.05 | 2.31 | 0.13 | -0.50 | 0.36 | 0.86 | 1.42 | 1.36 | 0.03 | -0.11 | 0.35 | 1.600 | 0.379 | 34.20 | 7.3 |
| 9.0 | 2.35 | 3.34 | 2.74 | -0.05 | -0.18 | 0.39 | 0.88 | 1.40 | 1.37 | -0.14 | -0.10 | 0.35 | 1.713 | 0.355 | 32.40 | 8.4 |
| 9.1 | 2.71 | 3.46 | 2.96 | 0.04 | -0.37 | 0.20 | 0.92 | 1.38 | 1.39 | -0.12 | -0.08 | 0.31 | 1.779 | 0.347 | 31.96 | 9.2 |
| 9.2 | 2.98 | 3.32 | 2.98 | 0.16 | -0.02 | 0.02 | 0.84 | 1.76 | 1.39 | -0.04 | -0.09 | 0.52 | 1.797 | 0.369 | 34.44 | 9.8 |
| 9.3 | 3.33 | 3.13 | 2.87 | 0.07 | -0.12 | -0.43 | 1.13 | 1.68 | 1.62 | -0.02 | -0.07 | 0.46 | 1.810 | 0.407 | 38.40 | 10.6 |
| 9.4 | 3.77 | 3.81 | 3.20 | 0.12 | -0.01 | -0.26 | 1.15 | 1.48 | 1.62 | -0.09 | 0.09 | 0.16 | 1.931 | 0.366 | 34.87 | 11.6 |
| 9.5 | 2.94 | 4.11 | 3.32 | 0.30 | -0.13 | -0.12 | 1.71 | 2.00 | 1.74 | -0.02 | 0.07 | -0.09 | 1.919 | 0.473 | 45.57 | 12.2 |
| 9.6 | 3.37 | 3.75 | 3.45 | 0.10 | -0.16 | -0.07 | 1.46 | 2.18 | 1.84 | 0.02 | 0.01 | 0.06 | 1.935 | 0.472 | 45.94 | 12.4 |
| 9.7 | 3.45 | 3.85 | 3.64 | 0.14 | -0.13 | -0.21 | 1.79 | 2.84 | 2.01 | 0.01 | 0.01 | 0.07 | 1.989 | 0.556 | 54.66 | 13.9 |
| 9.8 | 3.66 | 3.62 | 3.58 | 0.15 | -0.28 | -0.16 | 2.09 | 2.93 | 2.43 | 0.20 | -0.11 | -0.21 | 2.001 | 0.621 | 61.66 | 14.8 |
| 9.9 | 3.46 | 3.54 | 3.56 | 0.13 | -0.18 | 0.09 | 2.44 | 2.68 | 2.67 | 0.28 | -0.19 | -0.17 | 1.987 | 0.653 | 65.51 | 15.0 |
| 10.0 | 3.16 | 3.46 | 3.54 | -0.06 | -0.08 | 0.11 | 2.47 | 3.07 | 2.50 | 0.10 | -0.30 | -0.21 | 1.963 | 0.683 | 69.23 | 15.1 |
| 10.1 | 3.25 | 3.50 | 3.47 | 0.00 | -0.05 | 0.17 | 2.43 | 2.59 | 2.55 | -0.20 | -0.04 | -0.02 | 1.956 | 0.645 | 66.04 | 14.5 |
| 10.2 | 3.44 | 3.91 | 3.62 | 0.22 | -0.02 | 0.26 | 2.54 | 2.72 | 3.10 | 0.03 | -0.02 | -0.02 | 2.032 | 0.686 | 70.90 | 15.9 |
| 10.3 | 3.55 | 3.86 | 3.69 | 0.25 | -0.08 | 0.30 | 2.76 | 3.05 | 3.11 | 0.06 | 0.10 | 0.00 | 2.054 | 0.723 | 75.51 | 16.6 |
| 10.4 | 3.50 | 3.57 | 3.64 | 0.21 | 0.12 | -0.13 | 2.72 | 3.14 | 2.88 | 0.22 | -0.11 | 0.11 | 2.022 | 0.721 | 75.96 | 16.2 |
| 10.5 | 3.70 | 5.00 | 3.97 | 0.13 | -0.34 | 0.22 | 3.74 | 4.41 | 4.17 | 0.49 | 0.09 | -0.03 | 2.249 | 0.913 | 97.15 | 21.0 |
| 10.6 | 3.17 | 3.85 | 3.83 | -0.22 | -0.37 | 0.46 | 3.77 | 4.46 | 3.90 | -0.03 | -0.25 | 0.23 | 2.126 | 0.951 | 102.14 | 20.3 |
| 10.7 | 2.95 | 4.77 | 3.59 | 0.10 | -0.20 | 1.05 | 4.27 | 6.60 | 6.63 | 0.75 | -0.33 | 1.12 | 2.314 | 1.260 | 136.62 | 25.9 |
| 10.8 | 2.73 | 2.72 | 1.85 | -0.45 | -1.18 | -1.01 | 5.23 | 7.80 | 6.47 | -0.46 | -0.37 | 1.39 | 2.165 | 1.502 | 164.37 | 29.5 |
| 10.9 | 1.43 | -0.80 | 0.62 | 0.78 | 0.22 | -1.07 | 4.96 | 7.09 | 5.85 | 0.85 | -0.74 | -0.69 | 1.789 | 1.669 | 184.33 | 32.7 |
| 11.0 | 0.10 | -1.54 | -0.65 | 0.09 | 0.37 | 0.35 | 3.88 | 5.35 | 4.28 | -0.18 | 0.30 | 0.17 | 1.390 | 1.621 | 180.77 | 33.2 |
| 11.1 | 0.99 | -0.63 | 0.23 | 0.33 | -0.09 | -0.45 | 3.20 | 3.46 | 3.49 | 0.00 | -0.15 | 0.33 | 1.340 | 1.264 | 142.21 | 24.8 |
| 11.2 | 0.57 | -1.12 | 0.01 | -0.50 | 0.26 | -0.19 | 3.01 | 3.18 | 3.06 | 0.26 | -0.28 | -0.05 | 1.205 | 1.279 | 145.15 | 26.4 |
| 11.3 | 0.96 | -0.44 | 0.17 | -0.34 | 0.23 | -0.29 | 2.72 | 2.59 | 3.27 | 0.03 | -0.31 | 0.16 | 1.245 | 1.148 | 131.51 | 22.6 |
| 11.4 | 1.27 | 0.26 | 0.46 | -0.10 | 0.13 | -0.23 | 2.80 | 2.59 | 2.91 | 0.00 | -0.03 | -0.02 | 1.324 | 1.045 | 120.74 | 19.0 |
| 11.5 | 1.28 | 0.43 | 0.59 | 0.07 | 0.19 | -0.13 | 2.88 | 2.96 | 2.66 | 0.11 | -0.23 | -0.01 | 1.361 | 1.041 | 121.35 | 18.5 |
| 11.6 | 0.96 | 0.44 | 0.70 | -0.21 | 0.19 | 0.00 | 3.14 | 2.47 | 2.70 | 0.18 | -0.09 | -0.02 | 1.333 | 1.039 | 122.11 | 18.3 |
| 11.7 | 0.85 | 0.48 | 0.72 | -0.21 | 0.26 | -0.09 | 2.94 | 2.58 | 2.57 | 0.10 | 0.00 | -0.01 | 1.317 | 1.025 | 121.53 | 18.1 |
| 11.8 | 1.04 | 0.64 | 0.85 | -0.09 | 0.11 | -0.05 | 3.01 | 2.66 | 2.91 | 0.12 | -0.13 | 0.18 | 1.383 | 1.033 | 123.59 | 18.0 |
| 11.9 | 0.83 | 0.47 | 0.65 | -0.23 | 0.08 | -0.15 | 2.71 | 2.40 | 2.76 | 0.05 | -0.01 | -0.05 | 1.295 | 1.013 | 122.16 | 17.9 |
| 12.0 | 0.80 | 0.70 | 0.49 | -0.20 | 0.01 | -0.15 | 2.86 | 2.53 | 2.77 | 0.15 | -0.12 | -0.07 | 1.315 | 1.033 | 125.67 | 18.2 |
| 12.1 | 0.81 | 0.69 | 0.71 | -0.08 | 0.23 | -0.11 | 2.94 | 2.72 | 2.51 | 0.04 | -0.04 | 0.12 | 1.334 | 1.022 | 125.29 | 17.8 |
| 12.2 | 0.85 | 0.70 | 0.63 | 0.01 | 0.21 | -0.04 | 2.46 | 2.67 | 2.52 | 0.12 | 0.16 | 0.05 | 1.300 | 0.981 | 121.29 | 16.9 |
| 12.3 | 1.02 | 0.68 | 0.71 | -0.14 | 0.06 | -0.06 | 2.57 | 2.61 | 2.67 | 0.07 | 0.05 | -0.07 | 1.330 | 0.983 | 122.50 | 16.9 |
| 12.4 | 0.79 | 0.47 | 0.69 | -0.25 | 0.18 | -0.17 | 2.63 | 2.75 | 2.51 | 0.13 | 0.01 | 0.06 | 1.296 | 1.015 | 127.55 | 17.9 |
| 12.5 | 1.01 | 0.54 | 0.77 | -0.16 | 0.09 | -0.17 | 2.36 | 2.39 | 2.37 | 0.00 | -0.05 | -0.04 | 1.279 | 0.928 | 117.55 | 15.7 |
| 12.6 | 1.21 | 0.78 | 0.92 | -0.22 | 0.02 | -0.28 | 2.48 | 2.37 | 2.33 | -0.08 | -0.03 | -0.01 | 1.333 | 0.898 | 114.63 | 15.0 |
| 12.7 | 1.47 | 0.80 | 0.72 | 0.01 | 0.16 | 0.00 | 2.82 | 3.08 | 2.82 | -0.06 | -0.11 | -0.27 | 1.426 | 1.019 | 131.12 | 17.8 |
| 13.0 | 1.71 | 0.10 | 0.56 | -0.19 | 0.18 | -0.01 | 4.22 | 2.76 | 3.05 | -0.28 | 0.34 | -0.31 | 1.453 | 1.150 | 151.46 | 21.6 |
| 13.5 | -0.55 | -0.49 | -0.54 | -0.12 | 0.04 | 0.08 | 2.27 | 2.25 | 2.00 | 0.06 | 0.00 | -0.01 | 0.924 | 1.175 | 160.84 | 27.3 |
| 14.0 | -0.50 | -0.52 | -0.48 | 0.20 | -0.07 | -0.07 | 1.78 | 1.77 | 1.67 | -0.06 | 0.01 | -0.04 | 0.810 | 1.075 | 152.59 | 26.9 |
| 14.5 | -0.16 | -0.23 | -0.19 | -0.08 | 0.06 | 0.09 | 1.63 | 1.62 | 1.56 | -0.06 | -0.04 | -0.07 | 0.844 | 0.952 | 139.85 | 21.6 |
| 15.0 | -0.16 | -0.07 | -0.16 | -0.04 | 0.02 | 0.00 | 1.53 | 1.41 | 1.56 | -0.06 | 0.07 | 0.04 | 0.829 | 0.905 | 137.65 | 20.4 |
| 15.5 | -0.17 | -0.14 | -0.21 | 0.01 | 0.02 | -0.06 | 1.38 | 1.31 | 1.25 | 0.01 | 0.01 | 0.01 | 0.759 | 0.864 | 135.77 | 21.0 |
| 16.0 | -0.24 | -0.28 | -0.12 | 0.01 | -0.02 | -0.10 | 1.11 | 1.14 | 1.08 | -0.04 | 0.02 | -0.02 | 0.678 | 0.819 | 132.88 | 22.3 |
| 16.5 | -0.16 | -0.14 | -0.10 | 0.03 | 0.00 | -0.05 | 0.90 | 0.95 | 0.98 | 0.02 | 0.01 | -0.01 | 0.639 | 0.736 | 123.07 | 20.9 |
| 17.0 | -0.02 | -0.06 | 0.02 | -0.01 | -0.03 | -0.01 | 0.81 | 0.83 | 0.84 | -0.02 | 0.01 | 0.02 | 0.635 | 0.650 | 111.93 | 17.9 |
| 17.5 | 0.04 | 0.02 | 0.08 | 0.03 | 0.04 | -0.03 | 0.74 | 0.81 | 0.73 | 0.00 | -0.02 | 0.00 | 0.637 | 0.600 | 106.34 | 16.2 |
| 18.0 | 0.18 | 0.12 | 0.16 | -0.01 | 0.01 | -0.02 | 0.67 | 0.72 | 0.71 | -0.01 | 0.02 | -0.05 | 0.660 | 0.532 | 96.99 | 13.1 |
| 18.5 | 0.11 | 0.05 | 0.09 | 0.01 | 0.04 | 0.01 | 0.63 | 0.65 | 0.76 | 0.00 | 0.02 | -0.02 | 0.618 | 0.550 | 103.04 | 15.4 |
| 19.0 | 0.18 | 0.13 | 0.17 | 0.00 | 0.01 | 0.03 | 0.57 | 0.57 | 0.59 | -0.01 | 0.01 | -0.02 | 0.616 | 0.466 | 89.81 | 12.9 |
| 19.5 | 0.23 | 0.19 | 0.21 | 0.01 | 0.00 | 0.01 | 0.53 | 0.55 | 0.58 | -0.03 | 0.00 | -0.02 | 0.634 | 0.435 | 85.97 | 11.3 |
| 20.0 | 0.25 | 0.25 | 0.23 | 0.00 | -0.01 | 0.00 | 0.50 | 0.49 | 0.51 | 0.01 | 0.00 | 0.00 | 0.632 | 0.395 | 80.08 | 10.3 |
| 20.5 | 0.27 | 0.28 | 0.29 | 0.01 | 0.00 | 0.01 | 0.44 | 0.47 | 0.50 | 0.01 | 0.00 | -0.02 | 0.642 | 0.364 | 75.61 | 9.2 |
| 21.0 | 0.31 | 0.30 | 0.29 | -0.01 | 0.00 | 0.00 | 0.41 | 0.43 | 0.46 | 0.00 | 0.00 | 0.00 | 0.643 | 0.336 | 71.51 | 8.5 |
| 21.5 | 0.33 | 0.31 | 0.32 | 0.01 | -0.01 | 0.00 | 0.37 | 0.38 | 0.39 | 0.02 | -0.01 | 0.00 | 0.639 | 0.298 | 64.97 | 7.9 |
| 22.0 | 0.35 | 0.33 | 0.32 | -0.02 | -0.01 | 0.01 | 0.36 | 0.37 | 0.36 | 0.01 | 0.01 | 0.00 | 0.642 | 0.284 | 63.24 | 7.5 |
| 22.5 | 0.38 | 0.37 | 0.37 | -0.02 | 0.00 | 0.00 | 0.31 | 0.31 | 0.32 | 0.00 | 0.01 | -0.01 | 0.657 | 0.239 | 54.48 | 6.2 |
| 23.0 | 0.41 | 0.40 | 0.40 | -0.01 | 0.00 | 0.01 | 0.30 | 0.28 | 0.31 | -0.01 | 0.00 | 0.01 | 0.674 | 0.220 | 51.26 | 5.4 |
| 23.5 | 0.44 | 0.42 | 0.42 | 0.00 | -0.01 | 0.01 | 0.28 | 0.27 | 0.27 | -0.01 | 0.00 | 0.00 | 0.684 | 0.201 | 47.97 | 4.9 |
| 24.0 | 0.47 | 0.47 | 0.44 | 0.00 | 0.00 | 0.00 | 0.26 | 0.28 | 0.25 | 0.00 | 0.00 | 0.00 | 0.705 | 0.187 | 45.57 | 4.1 |
| 24.5 | 0.48 | 0.47 | 0.47 | 0.00 | 0.00 | -0.01 | 0.25 | 0.27 | 0.25 | 0.00 | -0.01 | 0.01 | 0.713 | 0.179 | 44.54 | 3.9 |
| 25.0 | 0.50 | 0.48 | 0.49 | 0.00 | 0.00 | 0.00 | 0.25 | 0.25 | 0.25 | 0.00 | 0.00 | 0.00 | 0.721 | 0.172 | 43.52 | 3.6 |

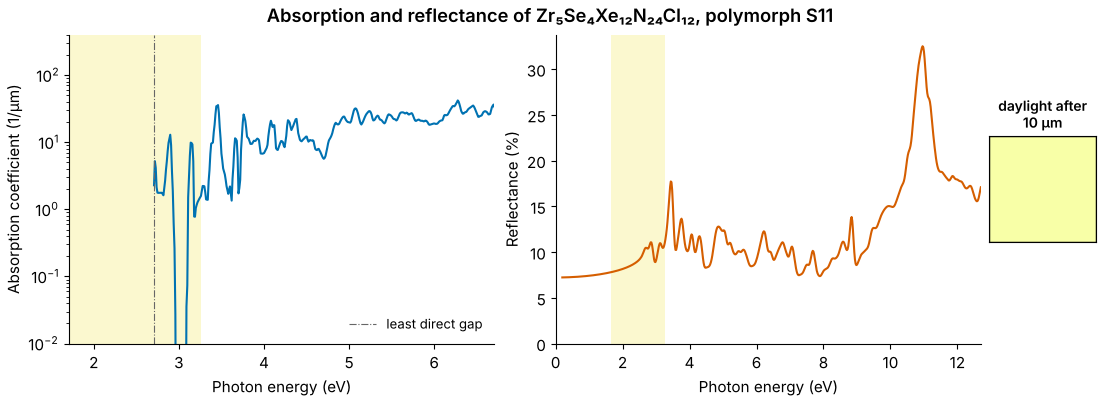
The absorption coefficient of the mean permittivity (left), and the reflectance face on as a mean over polarisations, smoothed by 0.05 eV (middle), moved up by 0.53 eV to HSE06's gap. Yellow marks the visible range. The square is the colour of daylight after 10 µm of the crystal, with no loss to reflection.

Daylight that has passed 10 µm of the crystal has the CIELAB coordinates L* 100, a* -19, b* 44, which is yellow-green. With no shift it has L* 75, a* 38, b* 64, which is orange. Daylight and the eye are the CIE's standards, D65 and the observer of 1931.

These are the most prominent peaks of the mean ε₂ between bands below 13 eV, after smoothing by 0.1 eV. The shares are those of the transitions within 0.25 eV of each, by the shells on which they start and end.

| Energy (eV) | ε₂ | Largest shares |
| --- | --- | --- |
| 3.44 | 1.27 | Se p → Zr d 46% and Cl p → Zr d 11% |
| 4.32 | 1.23 | Se p → Zr d 37%, Xe p → Zr d 18% and Cl p → Zr d 14% |
| 5.08 | 1.73 | Xe p → Zr d 30%, Se p → Zr d 17% and Cl p → Zr d 16% |
| 6.82 | 1.79 | Xe p → N p 19%, Cl p → Zr d 15% and Se p → N p 11% |
| 8.74 | 1.74 | Cl p → N p 17% and Cl p → Zr d 15% |
| 10.82 | 5.89 | N p → N p 31% and Xe p → Xe d 12% |

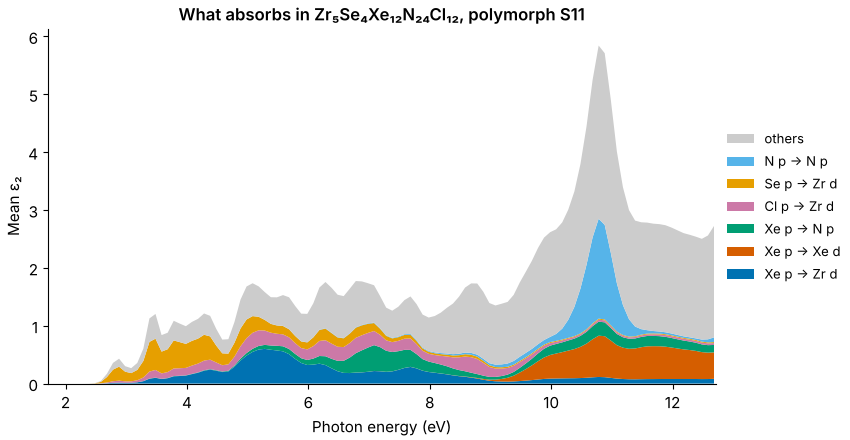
The mean ε₂, moved up by 0.53 eV to HSE06's gap, smoothed by 0.1 eV and split by the shells on which its transitions start and end. The shares are those at the coarser mesh's points, by the states' weights in the atoms' spheres.

#### Energy loss and films

A fast electron loses energy in proportion to −Im(1/ε), which peaks at a plasmon, where ε₁ passes through zero. A peak at which ε₁ stays far from zero comes from transitions between bands, and the main plasmon can lie above the range shown. Local fields, which are left out, move such peaks, and transitions above 30 eV count here only by their static part.

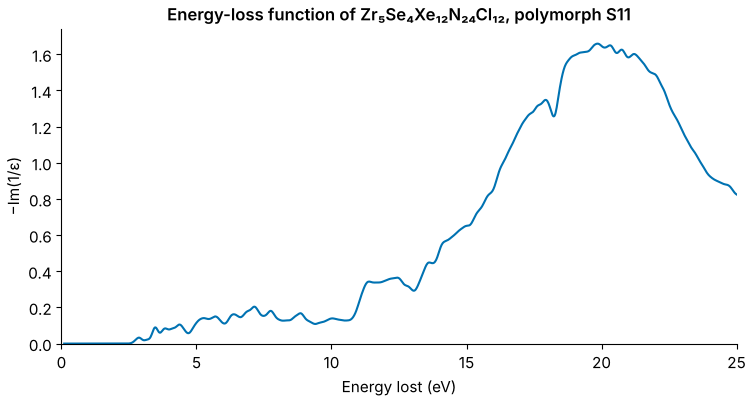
The loss function of the mean permittivity, as fast electrons would see it at small angles, moved up by 0.53 eV to HSE06's gap, smoothed by 0.1 eV.

| Peak (eV) | −Im(1/ε) | ε₁ there | ε₂ there |
| --- | --- | --- | --- |
| 19.86 | 1.66 | 0.21 | 0.51 |

A free-standing film of thickness d passes the share |(1 − r²) e^(iδ) / (1 − r² e^(2iδ))|² of the light, with r = (√ε − 1)/(√ε + 1) and δ = 2π √ε d/λ. The table gives it in %, for the mean permittivity.

| Wavelength (nm) | 50 nm | 200 nm | 1000 nm |
| --- | --- | --- | --- |
| 193 | 17.6 | 0.1 | 0.0 |
| 248 | 32.0 | 1.6 | 0.0 |
| 355 | 55.2 | 12.4 | 0.0 |
| 405 | 66.3 | 96.9 | 68.2 |
| 486 | 71.3 | 69.1 | 81.7 |
| 589 | 78.9 | 85.4 | 92.9 |
| 656 | 82.1 | 97.0 | 72.8 |
| 1064 | 92.1 | 78.8 | 81.6 |
| 1550 | 96.1 | 75.0 | 85.4 |
| 2500 | 98.4 | 83.4 | 76.9 |

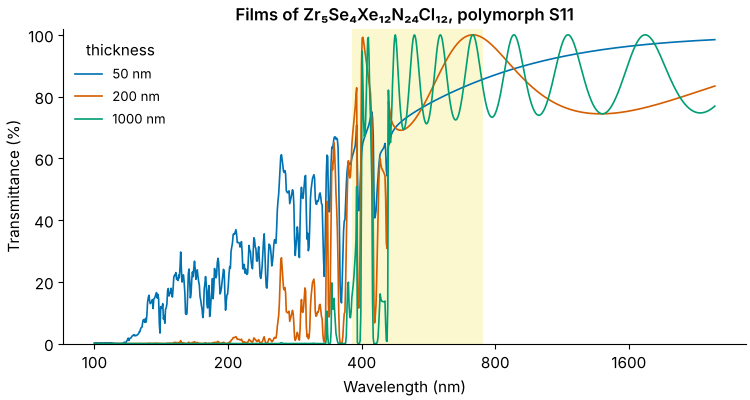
The transmittance of free-standing films of fine grains, with their interference fringes, moved up by 0.53 eV to HSE06's gap. Yellow marks the visible range.

#### Refractive index

Under the gap the principal indices are the roots of the tensor's eigenvalues, and the birefringence is the greatest less the least. The lattice's part, which lowers the index in the infrared, is left out.

| Wavelength (nm) | Least | Middle | Greatest | Mean | Birefringence |
| --- | --- | --- | --- | --- | --- |
| 486 | 1.764 | 1.900 | 1.982 | 1.882 | 0.218 |
| 589 | 1.736 | 1.802 | 1.887 | 1.809 | 0.151 |
| 656 | 1.727 | 1.782 | 1.862 | 1.790 | 0.135 |
| 1064 | 1.705 | 1.744 | 1.810 | 1.753 | 0.106 |
| 1550 | 1.698 | 1.734 | 1.797 | 1.743 | 0.099 |
| 2500 | 1.695 | 1.729 | 1.790 | 1.738 | 0.095 |
| 5000 | 1.693 | 1.727 | 1.787 | 1.736 | 0.093 |

The Abbe number is (n₅₈₉ − 1)/(n₄₈₆ − n₆₅₆) = 0.8086/0.09172 = 9. Infrared phonons and excitons, which are missing, would both lower it.

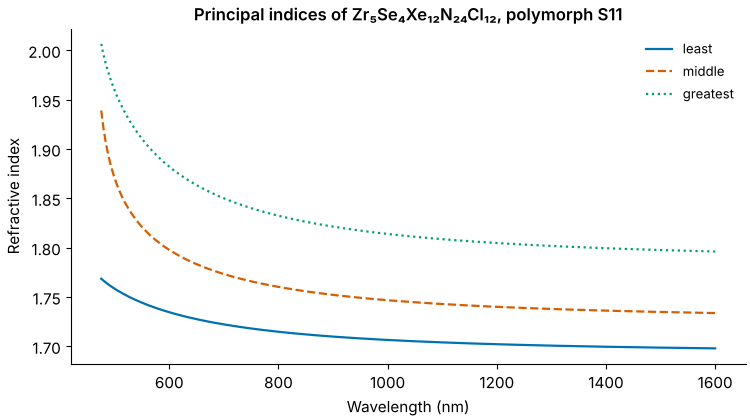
The three principal refractive indices where the crystal doesn't absorb by direct transitions, moved up by 0.53 eV to HSE06's gap. The lattice's part is left out.

Up to 2.03 eV the mean permittivity fits Sellmeier's form n² = 2.3134 + 0.6982 λ²/(λ² − 0.09444), with λ in µm, and misses by 2.3e-04 as a root mean square. From it come the group index, n − λ dn/dλ, and the dispersion of the group velocity, λ³/(2πc²) d²n/dλ². The lattice's part, which turns the dispersion negative in the infrared, is left out.

| Wavelength (nm) | Index | Group index | Dispersion (fs²/mm) |
| --- | --- | --- | --- |
| 656 | 1.791 | 1.931 | 660 |
| 1064 | 1.754 | 1.793 | 249 |
| 1550 | 1.744 | 1.761 | 148 |
| 2500 | 1.738 | 1.745 | 85 |

#### Excitons

The band structure's run gave the edges' curvatures along x, y and z, as inverse masses in units of the free electron's: 0.215, 0.021, 0.068 for holes and 0.415, 0.000, -0.005 for electrons. Their means are 0.101 and 0.137, so the reduced mass is μ = 1/(0.101 + 0.137) = 4.202. With the electronic permittivity ε = 3.01, the hydrogen model binds an exciton by 13.606 eV × μ/ε² = 6304 meV, at a radius of 0.529 Å × ε/μ = 0.4 Å. That radius is under 8 Å, the least at which the model is trusted here, so the number only says that the exciton is tightly bound.

#### As a solar absorber

A film of thickness d with a mirror behind it absorbs the share 1 − exp(−2αd) of each energy in the standard spectrum AM1.5G (ASTM G173, 1000 W/m²), which gives its short-circuit current J. Its dark current is taken as the emission of a perfect absorber with its gap of 2.7082 eV, without spin–orbit coupling, at 300 K: J₀ = 2πq (kT)³ (x² + 2x + 2) exp(−x)/(h³c²) = 9.77e-40 mA/cm², with q the electron's charge and x the gap over kT. So a weak edge lowers the current, and isn't allowed to raise the open-circuit voltage, V = kT ln(J/J₀ + 1)/q. The efficiency is the greatest power on the diode's curve, J × V × the fill factor, over the sunlight's. All the sunlight above the gap would give 3.9 mA/cm² and 8.7%, which is Shockley and Queisser's limit. Defects, reflection and transport are left out.

| Thickness (nm) | J (mA/cm²) | Share of the light above the gap (%) | V (V) | Fill factor | Efficiency (%) |
| --- | --- | --- | --- | --- | --- |
| 50 | 1.04 | 26 | 2.323 | 0.939 | 2.3 |
| 100 | 1.56 | 40 | 2.334 | 0.940 | 3.4 |
| 200 | 2.13 | 54 | 2.342 | 0.940 | 4.7 |
| 500 | 2.78 | 71 | 2.349 | 0.940 | 6.1 |
| 1000 | 3.04 | 78 | 2.351 | 0.940 | 6.7 |
| 2000 | 3.13 | 80 | 2.352 | 0.940 | 6.9 |
| 5000 | 3.19 | 81 | 2.352 | 0.940 | 7.0 |

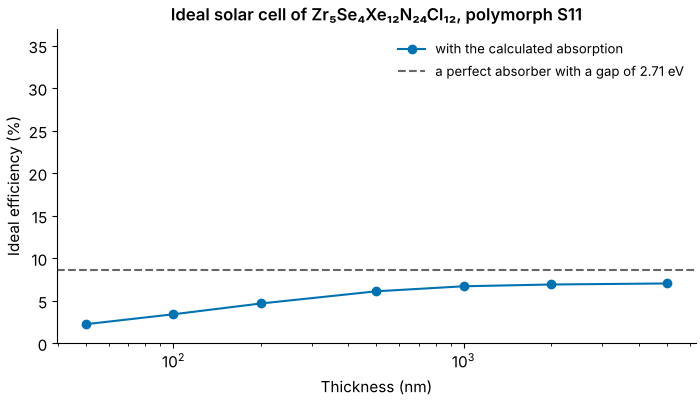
An ideal solar cell's efficiency against the film's thickness, with two passes of the light and a perfect absorber's dark current.

#### Error bars

Each value was found again from the coarser mesh's spectrum, and with the gap raised by its own error bar. Its error bar is the root of the sum of the two changes' squares. That covers the sampling of the Brillouin zone alone, and not along a₂ and a₃, where both meshes have the same count. The last column has each value with r²SCAN+rVV10's own gap, and so shows how much it hangs on the functional. Neither covers excitons, local fields or the lattice's motion.

|  | Finer mesh | Coarser mesh | Gap raised by its error bar | ± | With no shift |
| --- | --- | --- | --- | --- | --- |
| Mean electronic permittivity after the shift | 3.011 | 2.959 | 3.003 | 0.053 | 3.164 |
| Least principal permittivity | 2.865 | 2.833 | 2.859 | 0.033 | 2.987 |
| Greatest principal permittivity | 3.189 | 3.127 | 3.179 | 0.063 | 3.376 |
| Mean index at 589 nm | 1.8086 | 1.7904 | 1.8042 | 0.0187 | – |
| Birefringence at 589 nm without local fields | 0.1509 | 0.1396 | 0.1479 | 0.0116 | – |
| Abbe number | 8.8 | 9.0 | 9.5 | 0.7 | – |
| Energy at which absorption first reaches 1 per µm (eV) | 2.708 | 2.710 | 2.740 | 0.032 | 2.176 |
| Absorption 0.5 eV above the least direct gap (1/µm) | 1.15 | 1.62 | 1.16 | 0.47 | 0.95 |
| Absorption 1 eV above the least direct gap (1/µm) | 1.99 | 1.76 | 1.71 | 0.36 | 1.41 |
| Ideal solar efficiency of a 500 nm film (%) | 6.12 | 6.17 | 5.73 | 0.40 | 13.10 |
| Ideal solar efficiency of a 2 µm film (%) | 6.92 | 6.93 | 6.47 | 0.46 | 15.43 |
| Solar limit of a perfect absorber with the same gap (%) | 8.68 | 8.68 | 8.12 | 0.55 | 19.09 |
| Reflectance at 589 nm (%) | 8.29 | 8.03 | 8.23 | 0.27 | 10.27 |

The error bar of HSE06's gaps is the 0.0315 eV between its two meshes, and covers the mesh alone.

#### Limits

The shift rests on HSE06. Another hybrid can give another gap, which the error bars don't cover.

The exciton's radius is too small for the hydrogen model, so its binding is only a rough size.

Local fields differ between the axes, so they can change the birefringence by far more than its error bar here. A self-consistent response to a field includes them, and this spectrum doesn't.



Further known sources of error: the limited number of empty bands.

## Carrier masses of Zr5Se4Xe12N24Cl12 (S11)

The bands are VASP's, in r²SCAN, with a Hubbard U where the polymorph has one.

The values are those of state S11, which stands for the polymorph.

### The bands

The cell, in Å, is the one relaxed in r²SCAN+rVV10, with 57 atoms. Tensors below are in its Cartesian frame, directions in square brackets are the nearest short multiples of its vectors, within 8°, and k-points are fractions of its reciprocal vectors.

```
   10.4893    -0.0022     0.0123
    0.9897    13.1638    -0.0073
    3.7356     2.7710    13.0624
```

The density was found in r²SCAN without spin–orbit coupling, in VASP, with plane waves to 500 eV on a 3×2×2 mesh. rVV10, which serves the forces, is left out.

VASP printed these iterations, with the energy, its change and the residuals:

```
       N       E                     dE             d eps       ncg     rms          rms(c)
DAV:   1    -0.799075700604E+03   -0.79908E+03   -0.12265E+01  4370   0.119E+01    0.392E+00
DAV:   2    -0.798803488458E+03    0.27221E+00   -0.79253E-01  4950   0.264E+00    0.239E+00
DAV:   3    -0.798801662462E+03    0.18260E-02   -0.17242E-01  5280   0.101E+00    0.121E+00
DAV:   4    -0.798800755317E+03    0.90714E-03   -0.33230E-02  5380   0.482E-01    0.263E-01
DAV:   5    -0.798800379292E+03    0.37603E-03   -0.87227E-03  5080   0.217E-01    0.132E-01
DAV:   6    -0.798800101534E+03    0.27776E-03   -0.12461E-03  4650   0.915E-02    0.754E-02
DAV:   7    -0.798799757351E+03    0.34418E-03   -0.40620E-04  4300   0.750E-02    0.185E-02
DAV:   8    -0.798799693549E+03    0.63802E-04   -0.32137E-04  3560   0.402E-02    0.202E-02
DAV:   9    -0.798799656912E+03    0.36636E-04   -0.73776E-05  2500   0.357E-02    0.845E-03
DAV:  10    -0.798799627806E+03    0.29106E-04   -0.95698E-05  2500   0.411E-02    0.647E-03
DAV:  11    -0.798799639524E+03   -0.11718E-04   -0.12829E-04  2500   0.303E-02    0.949E-03
DAV:  12    -0.798799641553E+03   -0.20288E-05   -0.28064E-05  2240   0.234E-02
   1 F= -.79879964E+03 E0= -.79879964E+03  d E =-.243287E-43
```

Transport needs the bands' slopes within a few kT of each edge, which a uniform mesh smooths over where a valley is narrow. So the levels were found on a 4×4×4 mesh. No band bends sharply enough near an edge to need a finer spacing there. The mesh has 36 distinct k-points. 21 valence and 7 conduction bands come within 1.2 eV of the edges, and BoltzTraP2 fitted each by a Fourier series that reaches 96 Å in real space. The density, the levels and the fit took 2140 s on 60 CPUs (AMD EPYC).

These are the levels in eV that VASP returned at those k-points, beginning with the nearest to either edge. V1 is the highest valence level and C1 the lowest conduction level.

| k | V3 | V2 | V1 | C1 | C2 | C3 |
| --- | --- | --- | --- | --- | --- | --- |
| (0.5, 0, 0) | −1.8168 | −1.7893 | −1.6188 | 0.5227 | 1.0415 | 1.1906 |
| (0.5, 0.25, 0) | −1.8215 | −1.7886 | −1.6198 | 0.5228 | 1.0351 | 1.1931 |
| (0.5, 0, 0.25) | −1.8182 | −1.7867 | −1.6220 | 0.5229 | 1.0414 | 1.1910 |
| (0.5, 0, 0.5) | −1.8192 | −1.7844 | −1.6253 | 0.5229 | 1.0412 | 1.1913 |
| (0.5, 0.25, −0.25) | −1.8223 | −1.7864 | −1.6231 | 0.5229 | 1.0349 | 1.1934 |
| (0.5, 0.5, 0) | −1.8257 | −1.7882 | −1.6209 | 0.5229 | 1.0290 | 1.1954 |
| (0.5, 0.25, 0.25) | −1.8201 | −1.7859 | −1.6233 | 0.5230 | 1.0350 | 1.1933 |
| (0.5, 0.25, 0.5) | −1.8209 | −1.7838 | −1.6266 | 0.5230 | 1.0348 | 1.1935 |
| (0.5, 0.5, 0.25) | −1.8236 | −1.7862 | −1.6244 | 0.5230 | 1.0289 | 1.1955 |
| (0.5, 0.5, 0.5) | −1.8218 | −1.7839 | −1.6279 | 0.5232 | 1.0288 | 1.1955 |
| (0.25, 0.25, 0) | −1.7948 | −1.7602 | −1.6423 | 0.5793 | 0.9627 | 1.3069 |
| (0.25, 0, 0) | −1.7955 | −1.7568 | −1.6428 | 0.5790 | 0.9649 | 1.3092 |
| (0.25, 0.5, 0) | −1.7996 | −1.7589 | −1.6441 | 0.5794 | 0.9552 | 1.3123 |
| (0.25, −0.25, 0) | −1.8001 | −1.7557 | −1.6446 | 0.5791 | 0.9573 | 1.3146 |
| (0.25, 0.25, −0.25) | −1.7979 | −1.7591 | −1.6453 | 0.5793 | 0.9624 | 1.3070 |
| (0.25, 0, −0.25) | −1.7993 | −1.7545 | −1.6454 | 0.5793 | 0.9646 | 1.3093 |
| (0.25, 0, 0.25) | −1.7936 | −1.7571 | −1.6465 | 0.5792 | 0.9647 | 1.3097 |
| (0.25, 0.25, 0.25) | −1.7919 | −1.7598 | −1.6465 | 0.5793 | 0.9626 | 1.3072 |
| (0.25, 0.5, −0.25) | −1.8012 | −1.7577 | −1.6474 | 0.5792 | 0.9551 | 1.3122 |
| (0.25, −0.25, −0.25) | −1.8025 | −1.7533 | −1.6475 | 0.5791 | 0.9572 | 1.3146 |
| (0.25, 0.5, 0.25) | −1.7971 | −1.7576 | −1.6477 | 0.5797 | 0.9551 | 1.3125 |
| (0.25, −0.25, 0.25) | −1.7988 | −1.7549 | −1.6478 | 0.5796 | 0.9572 | 1.3150 |
| (0.25, 0, 0.5) | −1.7976 | −1.7547 | −1.6490 | 0.5795 | 0.9644 | 1.3098 |
| (0.25, 0.25, 0.5) | −1.7952 | −1.7586 | −1.6494 | 0.5793 | 0.9623 | 1.3073 |
| (0.25, −0.25, 0.5) | −1.8012 | −1.7523 | −1.6507 | 0.5796 | 0.9571 | 1.3149 |
| (0.25, 0.5, 0.5) | −1.7989 | −1.7561 | −1.6511 | 0.5794 | 0.9550 | 1.3124 |
| (0, 0, 0) | −1.7624 | −1.7288 | −1.6725 | 0.6358 | 0.9287 | 1.4336 |
| (0, 0.25, 0) | −1.7622 | −1.7316 | −1.6727 | 0.6362 | 0.9240 | 1.4360 |
| (0, 0.5, 0) | −1.7618 | −1.7345 | −1.6729 | 0.6365 | 0.9194 | 1.4392 |
| (0, 0, 0.25) | −1.7631 | −1.7298 | −1.6747 | 0.6363 | 0.9284 | 1.4333 |
| (0, 0.25, −0.25) | −1.7626 | −1.7328 | −1.6749 | 0.6366 | 0.9238 | 1.4358 |
| (0, 0.25, 0.25) | −1.7635 | −1.7305 | −1.6760 | 0.6360 | 0.9239 | 1.4356 |
| (0, 0.5, 0.25) | −1.7629 | −1.7336 | −1.6762 | 0.6364 | 0.9193 | 1.4387 |
| (0, 0, 0.5) | −1.7637 | −1.7311 | −1.6767 | 0.6367 | 0.9282 | 1.4331 |
| (0, 0.25, 0.5) | −1.7641 | −1.7317 | −1.6781 | 0.6365 | 0.9237 | 1.4353 |
| (0, 0.5, 0.5) | −1.7642 | −1.7326 | −1.6794 | 0.6363 | 0.9192 | 1.4382 |

BoltzTraP2 returned −1.6188 eV for the valence band's top and 0.5228 eV for the conduction band's bottom. Their difference is a gap of 2.142 eV, against 2.176 eV in the run that relaxed the cell, which had rVV10 and other settings. A semilocal gap is too narrow, and a hybrid functional widens it by mixing in exact exchange. In separate runs in our DFT code, the dielectric-dependent hybrid of r²SCAN made this state's gap 2.377 eV wider than r²SCAN did, so for transport the two sides were moved that much further apart. That matters only for carriers that heat excites across it, and leaves the masses as they are.

A series can swing between its points, so 24 further k-points beside the edges were calculated and kept out of the fit:

| k | V1 calculated | V1 fitted | C1 calculated | C1 fitted |
| --- | --- | --- | --- | --- |
| (−0.493, −0.018, −0.011) | −1.6188 | −1.6188 | 0.5228 | 0.5228 |
| (0.461, −0.013, 0.028) | −1.6195 | −1.6195 | 0.5244 | 0.5244 |
| (0.476, 0.048, −0.071) | −1.6193 | −1.6193 | 0.5234 | 0.5234 |
| (0.398, 0.088, 0.057) | −1.6234 | −1.6233 | 0.5339 | 0.5341 |
| (−0.493, −0.018, 0.239) | −1.6218 | −1.6218 | 0.5229 | 0.5230 |
| (0.461, −0.013, 0.278) | −1.6234 | −1.6233 | 0.5245 | 0.5246 |
| (0.476, 0.048, 0.179) | −1.6210 | −1.6210 | 0.5235 | 0.5235 |
| (0.398, 0.088, 0.307) | −1.6279 | −1.6278 | 0.5339 | 0.5342 |
| (−0.493, −0.018, 0.489) | −1.6253 | −1.6253 | 0.5230 | 0.5230 |
| (0.461, −0.013, −0.472) | −1.6259 | −1.6259 | 0.5246 | 0.5246 |
| (0.476, 0.048, 0.429) | −1.6253 | −1.6253 | 0.5236 | 0.5236 |
| (0.398, 0.088, −0.443) | −1.6294 | −1.6294 | 0.5340 | 0.5342 |
| (−0.493, 0.232, −0.011) | −1.6198 | −1.6198 | 0.5229 | 0.5228 |
| (0.461, 0.237, 0.028) | −1.6202 | −1.6202 | 0.5245 | 0.5246 |
| (0.476, 0.298, −0.071) | −1.6205 | −1.6205 | 0.5235 | 0.5235 |
| (0.398, 0.338, 0.057) | −1.6245 | −1.6244 | 0.5340 | 0.5343 |
| (−0.493, 0.232, 0.239) | −1.6230 | −1.6230 | 0.5230 | 0.5230 |
| (0.461, 0.237, 0.278) | −1.6244 | −1.6243 | 0.5247 | 0.5247 |
| (0.476, 0.298, 0.179) | −1.6223 | −1.6223 | 0.5236 | 0.5236 |
| (0.398, 0.338, 0.307) | −1.6292 | −1.6291 | 0.5342 | 0.5344 |
| (−0.493, 0.482, −0.011) | −1.6209 | −1.6209 | 0.5229 | 0.5230 |
| (0.461, 0.487, 0.028) | −1.6216 | −1.6216 | 0.5246 | 0.5246 |
| (0.476, −0.452, −0.071) | −1.6215 | −1.6215 | 0.5235 | 0.5236 |
| (0.398, −0.412, 0.057) | −1.6256 | −1.6255 | 0.5340 | 0.5342 |

Over all the bands, weighted by how near each level is to its edge, the root mean square miss is 0.2 meV. The series doesn't overshoot the calculated edges.

### Valleys and band edges

A valley is a minimum of a band's distance from the gap. Minima with a barrier of under 15 meV between them count as one valley, which is placed at a point of symmetry if it holds one, and its depth is that of its lowest point. These lie within 0.3 eV of their edge. Copies are those that symmetry makes, less any that are joined in that way, and more copies or bands hold more carriers at the same energy.

| Carriers | k | Depth (eV) | Copies | Bands |
| --- | --- | --- | --- | --- |
| holes | (0.5, 0, 0) | 0.000 | 1 | 1 |
| holes | (0, 0, 0) | 0.110 | 1 | 1 |
| holes | (0, 0.5, 0) | 0.143 | 1 | 1 |
| electrons | (0.5, 0, 0) | 0.000 | 1 | 1 |

The highest valence band is 0.06 eV wide among the calculated points, and the lowest conduction band 0.11 eV.

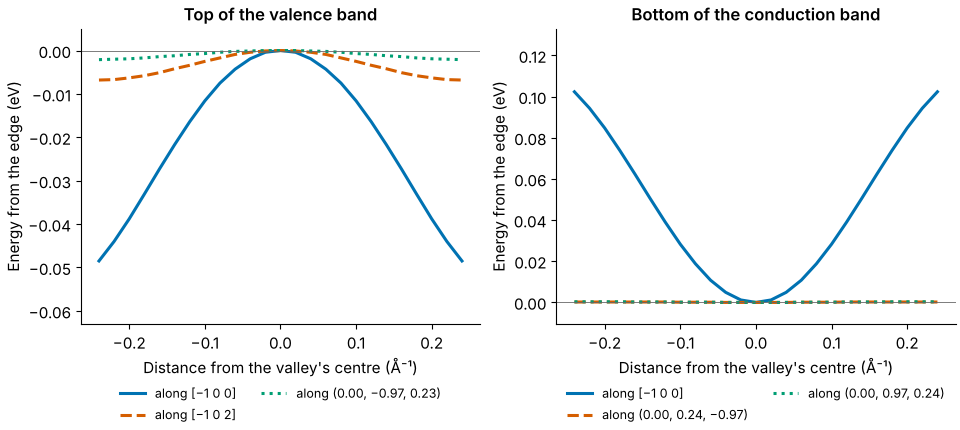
The interpolated bands of Zr5Se4Xe12N24Cl12 (S11) near each edge, in r²SCAN, along the three principal axes of that side's conductivity. Thick lines are the band at the edge, and thin ones any of the next three that come into view. The two panels have their own scales.

The band at the holes' edge, in eV from that edge, through k = (0.5, 0, 0):

| Distance (Å⁻¹) | Along [−1 0 0] | Along [−1 0 2] | Along (0.00, −0.97, 0.23) |
| --- | --- | --- | --- |
| −0.24 | −0.0485 | −0.0068 | −0.0021 |
| −0.22 | −0.0440 | −0.0067 | −0.0020 |
| −0.20 | −0.0388 | −0.0063 | −0.0019 |
| −0.18 | −0.0331 | −0.0058 | −0.0017 |
| −0.16 | −0.0273 | −0.0051 | −0.0014 |
| −0.14 | −0.0217 | −0.0042 | −0.0012 |
| −0.12 | −0.0164 | −0.0034 | −0.0009 |
| −0.10 | −0.0116 | −0.0025 | −0.0007 |
| −0.08 | −0.0075 | −0.0017 | −0.0004 |
| −0.06 | −0.0043 | −0.0009 | −0.0002 |
| −0.04 | −0.0019 | −0.0004 | −0.0001 |
| −0.02 | −0.0004 | −0.0001 | 0.0000 |
| 0.00 | 0.0000 | 0.0000 | 0.0000 |
| 0.02 | −0.0004 | −0.0001 | 0.0000 |
| 0.04 | −0.0019 | −0.0004 | −0.0001 |
| 0.06 | −0.0043 | −0.0009 | −0.0002 |
| 0.08 | −0.0075 | −0.0017 | −0.0004 |
| 0.10 | −0.0116 | −0.0025 | −0.0007 |
| 0.12 | −0.0164 | −0.0034 | −0.0009 |
| 0.14 | −0.0217 | −0.0042 | −0.0012 |
| 0.16 | −0.0273 | −0.0051 | −0.0014 |
| 0.18 | −0.0331 | −0.0058 | −0.0017 |
| 0.20 | −0.0388 | −0.0063 | −0.0019 |
| 0.22 | −0.0440 | −0.0067 | −0.0020 |
| 0.24 | −0.0485 | −0.0068 | −0.0021 |

Its rise is its mean move away from the gap at ±0.04 Å⁻¹, and a parabola has m/mₑ = 3.81 eV Å² × k² over that rise. These masses are the fitted series' at this one point, and the next section's average over all the warm carriers.

| Along | Rise (meV) | Mass (mₑ) |
| --- | --- | --- |
| [−1 0 0] | 1.90 | 3.2 |
| [−1 0 2] | 0.40 | 15 |
| (0.00, −0.97, 0.23) | 0.10 | flat |

The band at the electrons' edge, in eV from that edge, through k = (0.5, 0, 0):

| Distance (Å⁻¹) | Along [−1 0 0] | Along (0.00, 0.24, −0.97) | Along (0.00, 0.97, 0.24) |
| --- | --- | --- | --- |
| −0.24 | 0.1023 | 0.0001 | 0.0002 |
| −0.22 | 0.0943 | 0.0001 | 0.0002 |
| −0.20 | 0.0847 | 0.0001 | 0.0002 |
| −0.18 | 0.0738 | 0.0001 | 0.0002 |
| −0.16 | 0.0623 | 0.0001 | 0.0001 |
| −0.14 | 0.0505 | 0.0001 | 0.0001 |
| −0.12 | 0.0390 | 0.0001 | 0.0001 |
| −0.10 | 0.0282 | 0.0000 | 0.0000 |
| −0.08 | 0.0187 | 0.0000 | 0.0000 |
| −0.06 | 0.0107 | 0.0000 | 0.0000 |
| −0.04 | 0.0048 | −0.0001 | −0.0001 |
| −0.02 | 0.0011 | −0.0001 | −0.0001 |
| 0.00 | −0.0001 | −0.0001 | −0.0001 |
| 0.02 | 0.0011 | −0.0001 | −0.0001 |
| 0.04 | 0.0048 | −0.0001 | −0.0001 |
| 0.06 | 0.0107 | 0.0000 | 0.0000 |
| 0.08 | 0.0187 | 0.0000 | 0.0000 |
| 0.10 | 0.0282 | 0.0000 | 0.0000 |
| 0.12 | 0.0390 | 0.0001 | 0.0001 |
| 0.14 | 0.0505 | 0.0001 | 0.0001 |
| 0.16 | 0.0623 | 0.0001 | 0.0001 |
| 0.18 | 0.0738 | 0.0001 | 0.0002 |
| 0.20 | 0.0847 | 0.0001 | 0.0002 |
| 0.22 | 0.0943 | 0.0001 | 0.0002 |
| 0.24 | 0.1023 | 0.0001 | 0.0002 |

Its rises and masses are found in the same way.

| Along | Rise (meV) | Mass (mₑ) |
| --- | --- | --- |
| [−1 0 0] | 4.90 | 1.2 |
| (0.00, 0.24, −0.97) | 0.00 | flat |
| (0.00, 0.97, 0.24) | 0.00 | flat |

### Effective masses

The mass that counts for conduction averages over every valley and band that the carriers occupy. With one time τ between collisions, σ = ne²τ/m, so the calculated σ/τ and n give the tensor 1/m without any knowledge of τ.

For holes at 300 K, BoltzTraP2 returned these densities and conductivities, with σ/τ in 10¹⁶ S/(m s):

| Fermi level into the band (eV) | Holes per cm³ | xx | xy | xz | yy | yz | zz |
| --- | --- | --- | --- | --- | --- | --- | --- |
| −0.270 | 1.35×10¹⁶ | 0.0061 | 0.0000 | 0.0001 | 0.0000 | 0.0000 | 0.0002 |
| −0.250 | 2.93×10¹⁶ | 0.0133 | 0.0000 | 0.0001 | 0.0001 | 0.0001 | 0.0004 |
| −0.230 | 6.35×10¹⁶ | 0.0287 | 0.0001 | 0.0002 | 0.0002 | 0.0002 | 0.0008 |
| −0.210 | 1.38×10¹⁷ | 0.0623 | 0.0002 | 0.0005 | 0.0003 | 0.0004 | 0.0018 |
| −0.190 | 2.98×10¹⁷ | 0.1349 | 0.0004 | 0.0011 | 0.0007 | 0.0008 | 0.0039 |
| −0.170 | 6.46×10¹⁷ | 0.2923 | 0.0008 | 0.0024 | 0.0015 | 0.0018 | 0.0085 |
| −0.150 | 1.40×10¹⁸ | 0.6327 | 0.0018 | 0.0052 | 0.0033 | 0.0038 | 0.0184 |
| −0.130 | 3.03×10¹⁸ | 1.3674 | 0.0039 | 0.0113 | 0.0072 | 0.0082 | 0.0397 |
| −0.110 | 6.53×10¹⁸ | 2.9449 | 0.0084 | 0.0243 | 0.0154 | 0.0176 | 0.0854 |
| −0.090 | 1.40×10¹⁹ | 6.2956 | 0.0179 | 0.0517 | 0.0328 | 0.0373 | 0.1815 |
| −0.070 | 2.98×10¹⁹ | 13.2496 | 0.0371 | 0.1080 | 0.0683 | 0.0776 | 0.3777 |
| −0.050 | 6.20×10¹⁹ | 27.0037 | 0.0733 | 0.2164 | 0.1367 | 0.1542 | 0.7523 |

Between those rows, the 1.0×10¹⁷ holes per cm³ of a net doping of 10¹⁷ have this σ/τ, in the same unit:

```
    0.045270     0.000130     0.000375
    0.000130     0.000238     0.000271
    0.000375     0.000271     0.001319
```

Dividing by ne²/mₑ = 0.2818, also in that unit, gives 1/m in 1/mₑ:

```
    0.16065     0.00046     0.00133
    0.00046     0.00084     0.00096
    0.00133     0.00096     0.00468
```

Its principal masses are 6.2 along [1 0 0], over 30 along [−1 0 2] and over 30 along (0.00, 0.97, −0.23). The conductivity mass of grains side by side is their harmonic mean, 18.1 mₑ. The Fermi level lies 0.218 eV from the edge, inside the gap, where one parabolic band of free electrons would hold 5.41×10¹⁵ per cm³. The density-of-states mass is therefore (1.00×10¹⁷/5.41×10¹⁵)^(2/3) = 6.99 mₑ.

With four different tenths of the k-points left out of the fit, though never the two at the edges, the conductivity mass is 18.11, 18.02, 18.03 and 18.04. Its largest change, 0.054 mₑ, is taken as the error from the sampling.

For electrons at 300 K, BoltzTraP2 returned these densities and conductivities, with σ/τ in 10¹⁶ S/(m s):

| Fermi level into the band (eV) | Electrons per cm³ | xx | xy | xz | yy | yz | zz |
| --- | --- | --- | --- | --- | --- | --- | --- |
| −0.260 | 1.38×10¹⁶ | 0.0230 | 0.0000 | 0.0000 | 0.0000 | 0.0000 | 0.0000 |
| −0.240 | 2.99×10¹⁶ | 0.0499 | 0.0000 | 0.0001 | 0.0000 | 0.0000 | 0.0000 |
| −0.220 | 6.48×10¹⁶ | 0.1083 | 0.0000 | 0.0001 | 0.0000 | 0.0000 | 0.0000 |
| −0.200 | 1.41×10¹⁷ | 0.2346 | 0.0000 | 0.0003 | 0.0000 | 0.0000 | 0.0000 |
| −0.180 | 3.04×10¹⁷ | 0.5084 | −0.0001 | 0.0006 | 0.0000 | 0.0000 | 0.0000 |
| −0.160 | 6.60×10¹⁷ | 1.1010 | −0.0002 | 0.0013 | 0.0000 | 0.0000 | 0.0000 |
| −0.140 | 1.43×10¹⁸ | 2.3819 | −0.0005 | 0.0028 | 0.0000 | 0.0000 | 0.0001 |
| −0.120 | 3.08×10¹⁸ | 5.1416 | −0.0011 | 0.0060 | 0.0001 | 0.0000 | 0.0001 |
| −0.100 | 6.63×10¹⁸ | 11.0451 | −0.0023 | 0.0129 | 0.0001 | 0.0000 | 0.0003 |
| −0.080 | 1.42×10¹⁹ | 23.4859 | −0.0049 | 0.0275 | 0.0003 | −0.0001 | 0.0005 |
| −0.060 | 2.97×10¹⁹ | 48.8955 | −0.0102 | 0.0573 | 0.0006 | −0.0002 | 0.0011 |
| −0.040 | 6.02×10¹⁹ | 97.6504 | −0.0204 | 0.1145 | 0.0011 | −0.0003 | 0.0022 |

Between those rows, the 1.0×10¹⁷ electrons per cm³ of a net doping of 10¹⁷ have this σ/τ, in the same unit:

```
    0.166983    -0.000035     0.000196
   -0.000035     0.000002     0.000000
    0.000196     0.000000     0.000004
```

Dividing by ne²/mₑ = 0.2818, also in that unit, gives 1/m in 1/mₑ:

```
    0.59257    -0.00012     0.00069
   -0.00012     0.00001     0.00000
    0.00069     0.00000     0.00001
```

Its principal masses are 1.7 along [1 0 0], over 30 along (0.00, −0.24, 0.97) and over 30 along (0.00, 0.97, 0.24). The conductivity mass of grains side by side is their harmonic mean, 5.06 mₑ. The Fermi level lies 0.209 eV from the edge, inside the gap, where one parabolic band of free electrons would hold 7.80×10¹⁵ per cm³. The density-of-states mass is therefore (1.00×10¹⁷/7.80×10¹⁵)^(2/3) = 5.48 mₑ.

With four different tenths of the k-points left out of the fit, though never the two at the edges, the conductivity mass is 5.067, 5.069, 5.088 and 5.065. Its largest change, 0.026 mₑ, is taken as the error from the sampling. BoltzTraP2's four fits and sums, for both carriers, took 17 s on 4 CPUs (AMD EPYC).

Hotter carriers reach further from the edge, where a band is no longer a parabola and other valleys begin:

| Carriers | T (K) | Lightest | Middle | Heaviest | Conductivity mass | Density-of-states mass |
| --- | --- | --- | --- | --- | --- | --- |
| holes | 300 | 6.22 | over 30 | over 30 | 18.1 | 6.99 |
| holes | 600 | 10.8 | over 30 | over 30 | over 30 | 4.99 |
| holes | 900 | 15.4 | over 30 | over 30 | over 30 | 4.13 |
| electrons | 300 | 1.69 | over 30 | over 30 | 5.06 | 5.48 |
| electrons | 600 | 2.56 | over 30 | over 30 | 7.69 | 3.63 |
| electrons | 900 | 3.58 | over 30 | over 30 | 10.7 | 2.80 |

### The undoped crystal

A band holds carriers as N = 2(m kT/2πħ²)^(3/2) levels at its edge would, with m the density-of-states mass above. Heat then excites nᵢ = √(N_c N_v) exp(−E_g/2kT) of each kind. The gap is 2.142 + 2.377 = 4.519 eV, with the correction from the dielectric-dependent hybrid of r²SCAN, and is kept at its value for atoms at rest. Hybrids differ in how much exact exchange they mix in, and so in the gap. In the calculation of this polymorph's optics, HSE06 widens it by 2.708 − 2.176 = 0.532 eV. That would multiply nᵢ at 300 K by exp((2.377 − 0.532) eV/2kT), which is about 3.1×10¹⁵, and shows how uncertain nᵢ is.

| T (K) | N_c (per cm³) | N_v (per cm³) | E_g/2kT | nᵢ (per cm³) | Fermi level above the valence top (eV) |
| --- | --- | --- | --- | --- | --- |
| 300 | 3.22×10²⁰ | 4.64×10²⁰ | 87.39 | 4.28×10⁻¹⁸ | 2.264 |
| 600 | 4.90×10²⁰ | 7.92×10²⁰ | 43.70 | 65.6 | 2.272 |
| 900 | 6.11×10²⁰ | 1.09×10²¹ | 29.13 | 1.82×10⁸ | 2.282 |

### Limits

A mass's error bar is its largest change when a tenth of the k-points is left out of the fit. That covers the sampling alone, and not the functional or the model. Spin–orbit coupling is left out of S11, though heavy elements make up much of a band edge in the run that relaxed the cell, so that side's mass is uncertain. No Boltzmann mobility is given for holes. The holes' conductivity mass is over 3 electron masses, so they would go only about an atomic spacing between collisions, and band transport doesn't describe them. No Boltzmann mobility is given for electrons. The electrons' conductivity mass is over 3 electron masses, so they would go only about an atomic spacing between collisions, and band transport doesn't describe them. Whether the crystal can be doped is a question for its defects.

## Thermoelectric transport in Zr5Se4Xe12N24Cl12 (S11)

The bands are VASP's, in r²SCAN, with a Hubbard U where the polymorph has one.

The values are those of state S11, which stands for the polymorph. The bands, and any rates of scattering, are those of the calculation of the carriers.

### From the bands alone

The Seebeck coefficient S is the mean entropy that a carrier takes with it, over its charge. It depends on how the time between collisions changes with energy, and not on its size, so with few carriers, all of one kind, the bands nearly settle it. Rigid bands are filled to each doping. Two simple models show how much it hangs on the scattering: one time for all carriers, and a rate in proportion to the density of states, as sound waves give. σ/τ is the conductivity for each second of that one time. A mean S is tr(σS)/tr σ, in which each direction counts by its conductivity, so off-diagonal terms can put it outside the three entries shown. The second model's rate can turn the sign of S, which is that model's doing and no prediction. Where heat excites about as many carriers as the doping gives, electrons and holes cancel in S, which then hangs on the gap and on the ratio of their times.

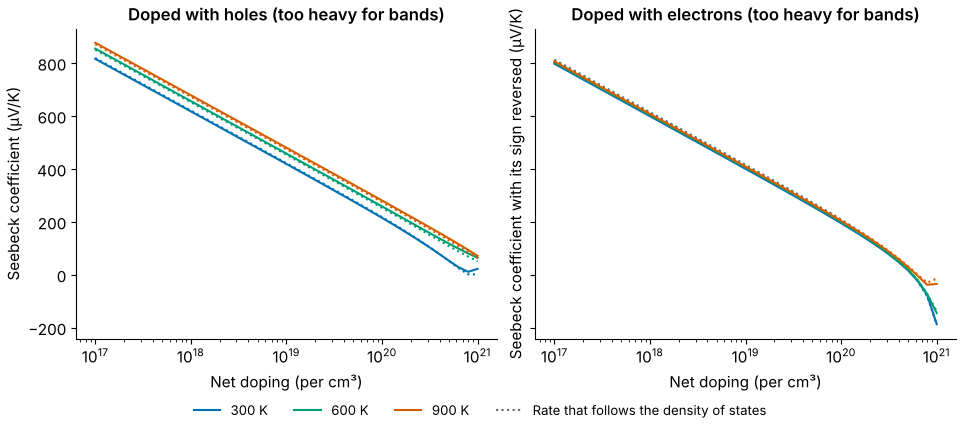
The Seebeck coefficient of Zr5Se4Xe12N24Cl12 (S11) from its bands alone, for grains side by side. Solid lines give every carrier the same time between collisions, and dotted ones a rate of scattering in proportion to the density of states. Where the carriers are too heavy for bands, the values are only formal.

With holes, which are too heavy for band transport, so that these are formal values, BoltzTraP2's sums give the following, with S in μV/K:

| T (K) | Net doping per cm³ | Fermi level into the band (eV) | S xx | S yy | S zz | Mean S | Mean S in the second model | σ/τ (S/(m s)) |
| --- | --- | --- | --- | --- | --- | --- | --- | --- |
| 300 | 10¹⁷ | −0.218 | +817 | +809 | +785 | +816 | +819 | 1.56×10¹⁴ |
| 300 | 3×10¹⁷ | −0.190 | +723 | +714 | +690 | +721 | +725 | 4.68×10¹⁴ |
| 300 | 10¹⁸ | −0.159 | +619 | +610 | +586 | +618 | +621 | 1.56×10¹⁵ |
| 300 | 3×10¹⁸ | −0.130 | +524 | +516 | +491 | +523 | +526 | 4.67×10¹⁵ |
| 300 | 10¹⁹ | −0.099 | +420 | +412 | +387 | +419 | +422 | 1.55×10¹⁶ |
| 300 | 3×10¹⁹ | −0.070 | +324 | +317 | +291 | +323 | +326 | 4.59×10¹⁶ |
| 300 | 10²⁰ | −0.036 | +216 | +214 | +184 | +215 | +218 | 1.46×10¹⁷ |
| 300 | 3×10²⁰ | −0.001 | +109 | +125 | +77 | +108 | +110 | 3.72×10¹⁷ |
| 300 | 10²¹ | +0.069 | +23 | +126 | −69 | +22 | +1 | 5.02×10¹⁷ |
| 600 | 10¹⁷ | −0.464 | +856 | +896 | +819 | +855 | +850 | 8.94×10¹³ |
| 600 | 3×10¹⁷ | −0.407 | +761 | +802 | +725 | +760 | +756 | 2.68×10¹⁴ |
| 600 | 10¹⁸ | −0.345 | +657 | +698 | +621 | +657 | +652 | 8.93×10¹⁴ |
| 600 | 3×10¹⁸ | −0.288 | +563 | +603 | +526 | +562 | +557 | 2.68×10¹⁵ |
| 600 | 10¹⁹ | −0.226 | +459 | +500 | +422 | +458 | +453 | 8.89×10¹⁵ |
| 600 | 3×10¹⁹ | −0.168 | +364 | +406 | +327 | +363 | +358 | 2.64×10¹⁶ |
| 600 | 10²⁰ | −0.103 | +259 | +304 | +221 | +258 | +253 | 8.45×10¹⁶ |
| 600 | 3×10²⁰ | −0.038 | +163 | +214 | +119 | +162 | +155 | 2.26×10¹⁷ |
| 600 | 10²¹ | +0.057 | +65 | +117 | +1 | +64 | +51 | 5.09×10¹⁷ |
| 900 | 10¹⁷ | −0.721 | +878 | +918 | +845 | +877 | +871 | 6.27×10¹³ |
| 900 | 3×10¹⁷ | −0.636 | +783 | +824 | +751 | +782 | +777 | 1.88×10¹⁴ |
| 900 | 10¹⁸ | −0.543 | +679 | +720 | +647 | +679 | +673 | 6.27×10¹⁴ |
| 900 | 3×10¹⁸ | −0.457 | +584 | +625 | +552 | +584 | +578 | 1.88×10¹⁵ |
| 900 | 10¹⁹ | −0.364 | +481 | +522 | +448 | +480 | +474 | 6.24×10¹⁵ |
| 900 | 3×10¹⁹ | −0.278 | +386 | +427 | +353 | +385 | +379 | 1.86×10¹⁶ |
| 900 | 10²⁰ | −0.181 | +281 | +323 | +248 | +281 | +274 | 6.01×10¹⁶ |
| 900 | 3×10²⁰ | −0.087 | +184 | +227 | +149 | +184 | +177 | 1.65×10¹⁷ |
| 900 | 10²¹ | +0.039 | +71 | +112 | +38 | +71 | +63 | 4.07×10¹⁷ |

With four different tenths of the k-points left out of the fit, the mean S at 300 K and 10¹⁹ holes per cm³ is +418.5, +418.5, +418.6 and +418.5.

With electrons, which are too heavy for band transport, so that these are formal values, BoltzTraP2's sums give the following, with S in μV/K:

| T (K) | Net doping per cm³ | Fermi level into the band (eV) | S xx | S yy | S zz | Mean S | Mean S in the second model | σ/τ (S/(m s)) |
| --- | --- | --- | --- | --- | --- | --- | --- | --- |
| 300 | 10¹⁷ | −0.209 | −798 | −778 | −781 | −798 | −813 | 5.57×10¹⁴ |
| 300 | 3×10¹⁷ | −0.180 | −703 | −684 | −687 | −703 | −718 | 1.67×10¹⁵ |
| 300 | 10¹⁸ | −0.149 | −599 | −580 | −583 | −599 | −614 | 5.56×10¹⁵ |
| 300 | 3×10¹⁸ | −0.121 | −504 | −485 | −488 | −504 | −520 | 1.67×10¹⁶ |
| 300 | 10¹⁹ | −0.089 | −400 | −381 | −384 | −400 | −415 | 5.54×10¹⁶ |
| 300 | 3×10¹⁹ | −0.060 | −304 | −287 | −289 | −304 | −319 | 1.65×10¹⁷ |
| 300 | 10²⁰ | −0.024 | −195 | −183 | −185 | −195 | −208 | 5.29×10¹⁷ |
| 300 | 3×10²⁰ | +0.018 | −83 | −90 | −90 | −83 | −91 | 1.37×10¹⁸ |
| 300 | 10²¹ | +0.135 | +187 | −31 | +130 | +187 | +188 | 5.73×10¹⁷ |
| 600 | 10¹⁷ | −0.439 | −803 | −1073 | −811 | −803 | −808 | 3.67×10¹⁴ |
| 600 | 3×10¹⁷ | −0.383 | −708 | −979 | −716 | −708 | −713 | 1.10×10¹⁵ |
| 600 | 10¹⁸ | −0.320 | −604 | −875 | −612 | −604 | −610 | 3.66×10¹⁵ |
| 600 | 3×10¹⁸ | −0.263 | −509 | −781 | −517 | −509 | −515 | 1.10×10¹⁶ |
| 600 | 10¹⁹ | −0.201 | −405 | −679 | −413 | −405 | −410 | 3.64×10¹⁶ |
| 600 | 3×10¹⁹ | −0.142 | −309 | −590 | −318 | −309 | −314 | 1.08×10¹⁷ |
| 600 | 10²⁰ | −0.075 | −199 | −507 | −211 | −199 | −204 | 3.40×10¹⁷ |
| 600 | 3×10²⁰ | −0.002 | −86 | −474 | −105 | −86 | −89 | 8.43×10¹⁷ |
| 600 | 10²¹ | +0.179 | +145 | −409 | +118 | +145 | +137 | 4.20×10¹⁷ |
| 900 | 10¹⁷ | −0.676 | −806 | −1193 | −819 | −806 | −810 | 2.62×10¹⁴ |
| 900 | 3×10¹⁷ | −0.591 | −711 | −1099 | −724 | −712 | −715 | 7.87×10¹⁴ |
| 900 | 10¹⁸ | −0.497 | −608 | −995 | −621 | −608 | −611 | 2.62×10¹⁵ |
| 900 | 3×10¹⁸ | −0.412 | −513 | −900 | −526 | −513 | −517 | 7.85×10¹⁵ |
| 900 | 10¹⁹ | −0.318 | −409 | −796 | −422 | −409 | −412 | 2.60×10¹⁶ |
| 900 | 3×10¹⁹ | −0.231 | −313 | −701 | −326 | −313 | −316 | 7.68×10¹⁶ |
| 900 | 10²⁰ | −0.131 | −204 | −596 | −218 | −204 | −207 | 2.41×10¹⁷ |
| 900 | 3×10²⁰ | −0.026 | −92 | −492 | −110 | −93 | −96 | 5.92×10¹⁷ |
| 900 | 10²¹ | +0.202 | +36 | −262 | +41 | +35 | +14 | 4.96×10¹⁷ |

With four different tenths of the k-points left out of the fit, the mean S at 300 K and 10¹⁹ electrons per cm³ is −400.2, −400.3, −400.4 and −400.2.

### Limits

The error bar on a Seebeck coefficient from the bands alone is its largest change when a tenth of the k-points is left out of the fit. That covers the sampling alone, and not the functional or the model. Spin–orbit coupling is left out of S11, though heavy elements make up much of a band edge in the run that relaxed the cell, so that side's mass is uncertain. No power factor is given for holes. The holes' conductivity mass is over 3 electron masses, so they would go only about an atomic spacing between collisions, and band transport doesn't describe them. No power factor is given for electrons. The electrons' conductivity mass is over 3 electron masses, so they would go only about an atomic spacing between collisions, and band transport doesn't describe them. The holes are so heavy that they may hop, and the Seebeck coefficient of a band then doesn't apply. The electrons are so heavy that they may hop, and the Seebeck coefficient of a band then doesn't apply. The bands are taken as rigid, and as they are at 0 K. Whether the crystal can be doped so far, or survives these temperatures, isn't decided here.
